# Simulated properties of KLuBr4, polymorph S4

The nominal charges in KLuBr4 are K +1, Lu +3 and Br -1. A structure search gave the polymorphs and their orderings their names. “The learned potential” is the interatomic potential of that search. Our DFT code, like VASP, is a plane-wave DFT code. These logs supplement a report on the compound, whose other calculations supply the inputs that aren't derived here.

S4, an ordered state, as relaxed in r²SCAN+rVV10 with no U, in fractional coordinates:
P-1; a 6.720, b 14.264, c 17.247, α 83.5, β 89.0, γ 77.1
K 2i 0.633 0.478 0.677
K 2i 0.006 0.229 0.176
K 2i 0.215 0.280 0.816
K 2i 0.601 0.033 0.316
Lu 2i 0.368 0.264 0.565
Lu 2i 0.734 0.018 0.066
Lu 2i 0.892 0.227 0.432
Lu 2i 0.759 0.481 0.933
Br 2i 0.653 0.371 0.516
Br 2i 0.019 0.124 0.018
Br 2i 0.613 0.119 0.483
Br 2i 0.139 0.373 0.985
Br 2i 0.165 0.408 0.642
Br 2i 0.517 0.158 0.144
Br 2i 0.098 0.091 0.349
Br 2i 0.685 0.342 0.853
Br 2i 0.627 0.405 0.077
Br 2i 0.085 0.151 0.576
Br 2i 0.067 0.074 0.806
Br 2i 0.171 0.341 0.422
Br 2i 0.674 0.313 0.305
Br 2i 0.541 0.097 0.922
Br 2i 0.103 0.437 0.197
Br 2i 0.557 0.172 0.695
K has 7 or 8 Br at 3.24–3.88 Å; Lu has 6 Br at 2.65–2.84 Å.
By those neighbours, the K polyhedra share corners and edges with one another and form sheets; the Lu polyhedra share edges with one another and form chains. All the bonds between cations and anions together form a three-dimensional network.

A calculation below may use another cell or other axes, or relax the structure again.

## Charges and bonding of KLuBr4 in polymorph S4

It is one ordered structure, in space group P-1.

Bader's analysis divides space at the surfaces across which the electron density has no gradient, so that each nucleus has a basin. The basins were found in the density of all electrons, rebuilt from the projector-augmented waves, with the weights of Yu and Trinkle in critic2. The smooth valence density was then added up in them, since a grid can't resolve the cusps at the nuclei.

The cell has 48 atoms, and these vectors in Å, which fix the axes x, y and z and all fractional coordinates: a₁ = (6.7204, 0.0000, 0.0000); a₂ = (3.1876, 13.9031, 0.0000); a₃ = (0.2967, 1.9465, 17.1346). The density is that of r²SCAN+rVV10 in VASP at 600 eV, on a 4×2×2 mesh of k-points, and is tabulated on a grid of 120×240×288 points.

```
       N       E                     dE             d eps       ncg     rms          rms(c)
DAV:   1    -0.880211568664E+03   -0.88021E+03   -0.90323E+00  8760   0.111E+01    0.261E+00
DAV:   2    -0.880229755260E+03   -0.18187E-01   -0.91054E-01 11775   0.564E+00    0.197E+00
DAV:   3    -0.880240721545E+03   -0.10966E-01   -0.19285E-01 12165   0.133E+00    0.934E-01
DAV:   4    -0.880248650869E+03   -0.79293E-02   -0.38474E-02 11625   0.949E-01    0.329E-01
DAV:   5    -0.880251538004E+03   -0.28871E-02   -0.80444E-03 11730   0.626E-01    0.172E-01
DAV:   6    -0.880252463659E+03   -0.92565E-03   -0.40632E-03 10920   0.232E-01    0.748E-02
DAV:   7    -0.880252741200E+03   -0.27754E-03   -0.78832E-04  9930   0.177E-01    0.210E-02
DAV:   8    -0.880252892435E+03   -0.15123E-03   -0.46457E-04  9270   0.770E-02    0.115E-02
DAV:   9    -0.880252912259E+03   -0.19825E-04   -0.88107E-05  7620   0.340E-02    0.610E-03
DAV:  10    -0.880252944529E+03   -0.32270E-04   -0.31579E-05  5640   0.213E-02    0.653E-03
DAV:  11    -0.880252959811E+03   -0.15281E-04   -0.67472E-06  4680   0.169E-02    0.389E-03
DAV:  12    -0.880252958722E+03    0.10883E-05   -0.39344E-06  4680   0.127E-02
   1 F= -.88025296E+03 E0= -.88025296E+03  d E =-.197378E-35
```

This is critic2's table, with the atoms in order of atomic number. Volumes are in bohr³, each of 0.14818 Å³. The last column has the valence electrons in each basin, and the columns cp, ncp and mult, which label the sites, aren't used. Nor are Pop and Lap, the sums of the whole density and its Laplacian, which the cusps spoil.

```
* Integrated atomic properties
# Integrable properties 1 to 4
# Id   cp   ncp   Name  Z   mult     Volume            Pop             Lap          electrons
  1    1    1      K    19  --   1.57940509E+02  1.90986847E+01  5.87508451E-01  8.13167127E+00
  2    2    2      K    19  --   1.52768094E+02  1.79897333E+01  5.26026072E-01  8.13752816E+00
  3    3    3      K    19  --   1.54785695E+02  1.86036087E+01 -1.15575424E+00  8.13629940E+00
  4    4    4      K    19  --   1.51152104E+02  1.93985398E+01 -3.00187903E+00  8.14162352E+00
  5    5    4      K    19  --   1.51152104E+02  1.93985398E+01 -3.00187903E+00  8.14162352E+00
  6    6    3      K    19  --   1.54785695E+02  1.86036087E+01 -1.15575424E+00  8.13629940E+00
  7    7    2      K    19  --   1.52768094E+02  1.79897333E+01  5.26026072E-01  8.13752816E+00
  8    8    1      K    19  --   1.57940509E+02  1.90986847E+01  5.87508451E-01  8.13167127E+00
  9    9    5      Br   35  --   2.58793023E+02  3.49291004E+01 -1.48082851E+00  7.72491954E+00
  10   10   6      Br   35  --   2.54578504E+02  3.69505156E+01  2.95167351E-01  7.72178418E+00
  11   11   7      Br   35  --   2.54778730E+02  3.43870157E+01  9.86848787E-02  7.71864335E+00
  12   12   8      Br   35  --   2.56600730E+02  3.44024823E+01 -7.44325853E-01  7.72470342E+00
  13   13   9      Br   35  --   3.03202342E+02  3.82658244E+01  2.80428595E+00  7.74029984E+00
  14   14   10     Br   35  --   2.97874911E+02  3.61642641E+01 -6.52488609E-01  7.73790160E+00
  15   15   11     Br   35  --   2.97031318E+02  3.45608376E+01 -4.58043357E-01  7.73289837E+00
  16   16   12     Br   35  --   3.05208791E+02  3.55783113E+01  4.60913168E-01  7.73711529E+00
  17   17   13     Br   35  --   2.58061021E+02  3.56448969E+01 -5.58114953E-01  7.70716112E+00
  18   18   14     Br   35  --   2.57849871E+02  3.60828994E+01 -8.48785102E-01  7.70785853E+00
  19   19   15     Br   35  --   2.84986416E+02  3.56223879E+01  6.34824928E-01  7.71998032E+00
  20   20   16     Br   35  --   2.59164037E+02  3.43392809E+01 -3.78053206E-01  7.71092351E+00
  21   21   17     Br   35  --   2.84753858E+02  4.48639726E+01  1.81259370E+00  7.72955758E+00
  22   22   18     Br   35  --   2.57802360E+02  3.46990407E+01  3.52412557E-02  7.70674467E+00
  23   23   19     Br   35  --   2.85574634E+02  3.51908460E+01  2.61704996E-01  7.72870398E+00
  24   24   20     Br   35  --   2.84543813E+02  3.56033735E+01 -3.68196898E-01  7.71824717E+00
  25   25   7      Br   35  --   2.54778730E+02  3.43870157E+01  9.86848787E-02  7.71864335E+00
  26   26   8      Br   35  --   2.56600730E+02  3.44024823E+01 -7.44325853E-01  7.72470342E+00
  27   27   5      Br   35  --   2.58793023E+02  3.49291004E+01 -1.48082851E+00  7.72491954E+00
  28   28   18     Br   35  --   2.57802360E+02  3.46990407E+01  3.52412558E-02  7.70674467E+00
  29   29   11     Br   35  --   2.97031318E+02  3.45608376E+01 -4.58043357E-01  7.73289837E+00
  30   30   12     Br   35  --   3.05208791E+02  3.55783113E+01  4.60913168E-01  7.73711529E+00
  31   31   9      Br   35  --   3.03202342E+02  3.82658244E+01  2.80428595E+00  7.74029984E+00
  32   32   10     Br   35  --   2.97874911E+02  3.61642641E+01 -6.52488609E-01  7.73790160E+00
  33   33   6      Br   35  --   2.54578504E+02  3.69505156E+01  2.95167351E-01  7.72178418E+00
  34   34   16     Br   35  --   2.59164037E+02  3.43392809E+01 -3.78053206E-01  7.71092351E+00
  35   35   13     Br   35  --   2.58061021E+02  3.56448969E+01 -5.58114953E-01  7.70716112E+00
  36   36   14     Br   35  --   2.57849871E+02  3.60828994E+01 -8.48785102E-01  7.70785853E+00
  37   37   20     Br   35  --   2.84543813E+02  3.56033735E+01 -3.68196898E-01  7.71824717E+00
  38   38   19     Br   35  --   2.85574634E+02  3.51908460E+01  2.61704996E-01  7.72870398E+00
  39   39   15     Br   35  --   2.84986416E+02  3.56223879E+01  6.34824928E-01  7.71998032E+00
  40   40   17     Br   35  --   2.84753858E+02  4.48639726E+01  1.81259370E+00  7.72955758E+00
  41   41   21     Lu   71  --   9.60423448E+01  6.69119859E+01  1.06146188E+00  2.29735033E+01
  42   42   22     Lu   71  --   9.57553264E+01  6.76166789E+01  2.40451898E-01  2.29744138E+01
  43   43   23     Lu   71  --   9.63337727E+01  6.55643297E+01  7.47478666E-01  2.29690252E+01
  44   44   24     Lu   71  --   9.63165381E+01  6.71014747E+01  8.01265616E-02  2.29684937E+01
  45   45   23     Lu   71  --   9.63337727E+01  6.55643297E+01  7.47478666E-01  2.29690252E+01
  46   46   24     Lu   71  --   9.63165381E+01  6.71014747E+01  8.01265617E-02  2.29684937E+01
  47   47   21     Lu   71  --   9.60423448E+01  6.69119859E+01  1.06146188E+00  2.29735033E+01
  48   48   22     Lu   71  --   9.57553264E+01  6.76166789E+01  2.40451898E-01  2.29744138E+01
------------------------------------------------------------------------------------------------
  Sum                            1.08037975E+04  1.83914017E+03 -1.67157677E-11  4.96000002E+02
```

critic2 took 20.6 s, reading the grids included, with 16 threads (Intel(R) Xeon(R) Processor).

The basins hold 496.000 of the cell's 496 valence electrons, and fill 1600.96 of its 1600.96 Å³. An atom's charge is the valence count that the calculation gives it, less the electrons N in its basin. Its radius is that of a sphere of the basin's volume.

| Site | Atoms | Fractional position | Valence | N | Charge (e) | Volume (Å³) | Radius (Å) |
| --- | --- | --- | --- | --- | --- | --- | --- |
| K1 | 2 | 0.633 0.478 0.677 | 9 | 8.132 | +0.868 | 23.40 | 1.77 |
| K2 | 2 | 0.006 0.229 0.176 | 9 | 8.137 | +0.863 | 22.64 | 1.75 |
| K3 | 2 | 0.215 0.280 0.816 | 9 | 8.136 | +0.864 | 22.94 | 1.76 |
| K4 | 2 | 0.601 0.033 0.316 | 9 | 8.142 | +0.858 | 22.40 | 1.75 |
| Lu1 | 2 | 0.368 0.264 0.565 | 25 | 22.974 | +2.026 | 14.23 | 1.50 |
| Lu2 | 2 | 0.734 0.018 0.066 | 25 | 22.974 | +2.026 | 14.19 | 1.50 |
| Lu3 | 2 | 0.892 0.227 0.432 | 25 | 22.969 | +2.031 | 14.28 | 1.50 |
| Lu4 | 2 | 0.759 0.481 0.933 | 25 | 22.968 | +2.032 | 14.27 | 1.50 |
| Br1 | 2 | 0.653 0.371 0.516 | 7 | 7.725 | -0.725 | 38.35 | 2.09 |
| Br2 | 2 | 0.019 0.124 0.018 | 7 | 7.722 | -0.722 | 37.72 | 2.08 |
| Br3 | 2 | 0.613 0.119 0.483 | 7 | 7.719 | -0.719 | 37.75 | 2.08 |
| Br4 | 2 | 0.139 0.373 0.985 | 7 | 7.725 | -0.725 | 38.02 | 2.09 |
| Br5 | 2 | 0.165 0.408 0.642 | 7 | 7.740 | -0.740 | 44.93 | 2.21 |
| Br6 | 2 | 0.517 0.158 0.144 | 7 | 7.738 | -0.738 | 44.14 | 2.19 |
| Br7 | 2 | 0.098 0.091 0.349 | 7 | 7.733 | -0.733 | 44.02 | 2.19 |
| Br8 | 2 | 0.685 0.342 0.853 | 7 | 7.737 | -0.737 | 45.23 | 2.21 |
| Br9 | 2 | 0.627 0.405 0.077 | 7 | 7.707 | -0.707 | 38.24 | 2.09 |
| Br10 | 2 | 0.085 0.151 0.576 | 7 | 7.708 | -0.708 | 38.21 | 2.09 |
| Br11 | 2 | 0.067 0.074 0.806 | 7 | 7.720 | -0.720 | 42.23 | 2.16 |
| Br12 | 2 | 0.171 0.341 0.422 | 7 | 7.711 | -0.711 | 38.40 | 2.09 |
| Br13 | 2 | 0.674 0.313 0.305 | 7 | 7.730 | -0.730 | 42.20 | 2.16 |
| Br14 | 2 | 0.541 0.097 0.922 | 7 | 7.707 | -0.707 | 38.20 | 2.09 |
| Br15 | 2 | 0.103 0.437 0.197 | 7 | 7.729 | -0.729 | 42.32 | 2.16 |
| Br16 | 2 | 0.557 0.172 0.695 | 7 | 7.718 | -0.718 | 42.17 | 2.16 |

For an error bar the charges were found again in r²SCAN with lighter settings: 500 eV, a 2×1×1 mesh, a grid of 96×200×240 points and no rVV10.

```
* Integrated atomic properties
# Integrable properties 1 to 4
# Id   cp   ncp   Name  Z   mult     Volume            Pop             Lap          electrons
  1    1    1      K    19  --   1.58136474E+02  1.73836099E+01 -3.89035958E-01  8.12972861E+00
  2    2    2      K    19  --   1.52934183E+02  1.75890009E+01  1.04407533E-01  8.13571556E+00
  3    3    3      K    19  --   1.54937124E+02  1.80662039E+01 -8.24183076E-01  8.13439117E+00
  4    4    4      K    19  --   1.51297488E+02  1.74438241E+01 -6.42008536E-02  8.13983242E+00
  5    5    4      K    19  --   1.51297488E+02  1.74438241E+01 -6.42008536E-02  8.13983242E+00
  6    6    3      K    19  --   1.54937124E+02  1.80662039E+01 -8.24183076E-01  8.13439117E+00
  7    7    2      K    19  --   1.52934183E+02  1.75890009E+01  1.04407533E-01  8.13571556E+00
  8    8    1      K    19  --   1.58136474E+02  1.73836099E+01 -3.89035959E-01  8.12972861E+00
  9    9    5      Br   35  --   2.58677777E+02  3.56023972E+01  3.92276253E-01  7.72472984E+00
  10   10   6      Br   35  --   2.54468188E+02  3.55548028E+01  4.75035492E-03  7.72151937E+00
  11   11   7      Br   35  --   2.54716705E+02  3.62307242E+01 -9.56047607E-02  7.71842474E+00
  12   12   8      Br   35  --   2.56514433E+02  3.41654382E+01 -1.08771128E+00  7.72454610E+00
  13   13   9      Br   35  --   3.03090247E+02  3.54248135E+01 -3.33522608E-01  7.74062740E+00
  14   14   10     Br   35  --   2.97791428E+02  3.41377483E+01  6.43814324E-02  7.73832826E+00
  15   15   11     Br   35  --   2.96924163E+02  3.43310894E+01  3.88906901E-01  7.73314821E+00
  16   16   12     Br   35  --   3.05174144E+02  3.43913332E+01  7.54696832E-01  7.73759189E+00
  17   17   13     Br   35  --   2.57834568E+02  3.45225539E+01 -2.50659911E-01  7.70674214E+00
  18   18   14     Br   35  --   2.57663504E+02  3.48308465E+01 -2.15542118E-01  7.70741038E+00
  19   19   15     Br   35  --   2.84977819E+02  3.41233313E+01  1.02593659E+00  7.72027571E+00
  20   20   16     Br   35  --   2.58979771E+02  3.43682021E+01 -2.83771575E-01  7.71056177E+00
  21   21   17     Br   35  --   2.84736763E+02  3.41826052E+01 -4.07697648E-02  7.73000021E+00
  22   22   18     Br   35  --   2.57638895E+02  3.41594447E+01  5.55459483E-01  7.70635945E+00
  23   23   19     Br   35  --   2.85668471E+02  3.43837593E+01  3.92625751E-01  7.72922242E+00
  24   24   20     Br   35  --   2.84567495E+02  3.41460540E+01 -8.12550537E-02  7.71852454E+00
  25   25   7      Br   35  --   2.54716705E+02  3.62307242E+01 -9.56047606E-02  7.71842474E+00
  26   26   8      Br   35  --   2.56514433E+02  3.41654382E+01 -1.08771128E+00  7.72454610E+00
  27   27   5      Br   35  --   2.58677777E+02  3.56023972E+01  3.92276253E-01  7.72472984E+00
  28   28   18     Br   35  --   2.57638895E+02  3.41594447E+01  5.55459483E-01  7.70635945E+00
  29   29   11     Br   35  --   2.96924163E+02  3.43310894E+01  3.88906901E-01  7.73314821E+00
  30   30   12     Br   35  --   3.05174144E+02  3.43913332E+01  7.54696832E-01  7.73759189E+00
  31   31   9      Br   35  --   3.03090247E+02  3.54248135E+01 -3.33522608E-01  7.74062740E+00
  32   32   10     Br   35  --   2.97791428E+02  3.41377483E+01  6.43814323E-02  7.73832826E+00
  33   33   6      Br   35  --   2.54468188E+02  3.55548028E+01  4.75035527E-03  7.72151937E+00
  34   34   16     Br   35  --   2.58979771E+02  3.43682021E+01 -2.83771575E-01  7.71056177E+00
  35   35   13     Br   35  --   2.57834568E+02  3.45225539E+01 -2.50659910E-01  7.70674214E+00
  36   36   14     Br   35  --   2.57663504E+02  3.48308465E+01 -2.15542118E-01  7.70741038E+00
  37   37   20     Br   35  --   2.84567495E+02  3.41460540E+01 -8.12550537E-02  7.71852454E+00
  38   38   19     Br   35  --   2.85668471E+02  3.43837593E+01  3.92625751E-01  7.72922242E+00
  39   39   15     Br   35  --   2.84977819E+02  3.41233313E+01  1.02593659E+00  7.72027571E+00
  40   40   17     Br   35  --   2.84736763E+02  3.41826052E+01 -4.07697648E-02  7.73000021E+00
  41   41   21     Lu   71  --   9.62486018E+01  6.42116837E+01 -4.70355644E-02  2.29754186E+01
  42   42   22     Lu   71  --   9.59386261E+01  6.41248403E+01 -5.72660354E-01  2.29762136E+01
  43   43   23     Lu   71  --   9.65044679E+01  6.37384609E+01  1.03848553E-01  2.29706202E+01
  44   44   24     Lu   71  --   9.64774095E+01  7.89342788E+01  4.98663185E-01  2.29700680E+01
  45   45   23     Lu   71  --   9.65044679E+01  6.37384609E+01  1.03848553E-01  2.29706202E+01
  46   46   24     Lu   71  --   9.64774095E+01  7.89342788E+01  4.98663185E-01  2.29700680E+01
  47   47   21     Lu   71  --   9.62486018E+01  6.42116837E+01 -4.70355644E-02  2.29754186E+01
  48   48   22     Lu   71  --   9.59386261E+01  6.41248403E+01 -5.72660354E-01  2.29762136E+01
------------------------------------------------------------------------------------------------
  Sum                            1.08037975E+04  1.79209409E+03 -3.35752537E-11  4.96000001E+02
```

critic2 took 14.2 s, reading the grids included, with 16 threads (Intel(R) Xeon(R) Processor).

Then they were found with those settings in the hybrid HSE06.

```
       N       E                     dE             d eps       ncg     rms          rms(c)
DAV:   1    -0.237070912814E+03   -0.23707E+03   -0.68881E+00  1860   0.386E+01    0.382E+00
DAV:   2    -0.237355039774E+03   -0.28413E+00   -0.27698E+00  1560   0.409E+00    0.328E+00
DAV:   3    -0.237343559990E+03    0.11480E-01   -0.14400E-01  2220   0.151E+00    0.229E+00
DAV:   4    -0.237329046835E+03    0.14513E-01   -0.16830E-02  1620   0.587E-01    0.164E+00
DAV:   5    -0.237322138882E+03    0.69080E-02   -0.62002E-03  1350   0.316E-01    0.119E+00
DAV:   6    -0.237318713444E+03    0.34254E-02   -0.29973E-03   930   0.192E-01    0.881E-01
DAV:   7    -0.237316956847E+03    0.17566E-02   -0.20620E-03  1080   0.162E-01    0.646E-01
DAV:   8    -0.237316085761E+03    0.87109E-03   -0.10601E-03   780   0.149E-01    0.476E-01
DAV:   9    -0.237315652548E+03    0.43321E-03   -0.87411E-04   780   0.147E-01    0.350E-01
DAV:  10    -0.237315460264E+03    0.19228E-03   -0.76027E-04   780   0.137E-01    0.254E-01
DAV:  11    -0.237315393502E+03    0.66762E-04   -0.65579E-04   780   0.128E-01    0.185E-01
DAV:  12    -0.237315390086E+03    0.34160E-05   -0.57269E-04   780   0.115E-01    0.132E-01
DAV:  13    -0.237315415258E+03   -0.25173E-04   -0.48964E-04   780   0.108E-01    0.944E-02
DAV:  14    -0.237315450823E+03   -0.35565E-04   -0.41850E-04   780   0.956E-02
   1 F= -.23731545E+03 E0= -.23731545E+03  d E =-.493683E-29
```

```
* Integrated atomic properties
# Integrable properties 1 to 4
# Id   cp   ncp   Name  Z   mult     Volume            Pop             Lap          electrons
  1    1    1      K    19  --   1.58450272E+02  1.73846836E+01 -3.65755803E-01  8.13079603E+00
  2    2    2      K    19  --   1.53176540E+02  1.75901104E+01  6.17452516E-02  8.13675469E+00
  3    3    3      K    19  --   1.55186559E+02  1.80674110E+01 -8.17294580E-01  8.13545477E+00
  4    4    4      K    19  --   1.51503031E+02  1.74449966E+01 -5.65951514E-02  8.14089128E+00
  5    5    4      K    19  --   1.51502999E+02  1.74449853E+01 -5.65789182E-02  8.14089090E+00
  6    6    3      K    19  --   1.55186510E+02  1.80674046E+01 -8.17272560E-01  8.13545395E+00
  7    7    2      K    19  --   1.53176547E+02  1.75901064E+01  6.17222920E-02  8.13675352E+00
  8    8    1      K    19  --   1.58450211E+02  1.73846838E+01 -3.65788703E-01  8.13079502E+00
  9    9    5      Br   35  --   2.58671426E+02  3.56064823E+01  3.27621255E-01  7.72888954E+00
  10   10   6      Br   35  --   2.54455378E+02  3.55589138E+01 -1.00421692E-01  7.72568005E+00
  11   11   7      Br   35  --   2.54748664E+02  3.62350161E+01 -8.18726327E-02  7.72276245E+00
  12   12   8      Br   35  --   2.56541081E+02  3.41695913E+01 -1.00451475E+00  7.72880786E+00
  13   13   9      Br   35  --   3.03108927E+02  3.54298680E+01 -2.91314785E-01  7.74560931E+00
  14   14   10     Br   35  --   2.97825459E+02  3.41427652E+01  8.03672855E-02  7.74322449E+00
  15   15   11     Br   35  --   2.96978370E+02  3.43363736E+01  3.76029554E-01  7.73828923E+00
  16   16   12     Br   35  --   3.05226091E+02  3.43966152E+01  9.53977237E-01  7.74277365E+00
  17   17   13     Br   35  --   2.57921996E+02  3.45278336E+01 -2.57264451E-01  7.71204736E+00
  18   18   14     Br   35  --   2.57760798E+02  3.48359138E+01 -1.50722145E-01  7.71252781E+00
  19   19   15     Br   35  --   2.85059809E+02  3.41291137E+01  1.03362098E+00  7.72581769E+00
  20   20   16     Br   35  --   2.59050988E+02  3.43731380E+01 -2.40250528E-01  7.71553354E+00
  21   21   17     Br   35  --   2.84809650E+02  3.41879630E+01 -6.44120040E-02  7.73511986E+00
  22   22   18     Br   35  --   2.57738510E+02  3.41644403E+01  5.04254496E-01  7.71140291E+00
  23   23   19     Br   35  --   2.85775915E+02  3.43892931E+01  3.43453278E-01  7.73452288E+00
  24   24   20     Br   35  --   2.84689018E+02  3.41521549E+01 -7.11004482E-02  7.72442531E+00
  25   25   7      Br   35  --   2.54748913E+02  3.62350213E+01 -8.19550828E-02  7.72276870E+00
  26   26   8      Br   35  --   2.56541133E+02  3.41695893E+01 -1.00450775E+00  7.72880704E+00
  27   27   5      Br   35  --   2.58671731E+02  3.56064840E+01  3.27621610E-01  7.72889493E+00
  28   28   18     Br   35  --   2.57738244E+02  3.41644375E+01  5.04319560E-01  7.71139947E+00
  29   29   11     Br   35  --   2.96978710E+02  3.43363790E+01  3.76029976E-01  7.73829440E+00
  30   30   12     Br   35  --   3.05226405E+02  3.43966239E+01  9.54057186E-01  7.74277709E+00
  31   31   9      Br   35  --   3.03109120E+02  3.54298683E+01 -2.91427970E-01  7.74561101E+00
  32   32   10     Br   35  --   2.97825327E+02  3.41427722E+01  8.03298519E-02  7.74322593E+00
  33   33   6      Br   35  --   2.54455111E+02  3.55589139E+01 -1.00416703E-01  7.72567595E+00
  34   34   16     Br   35  --   2.59051288E+02  3.43731433E+01 -2.40192125E-01  7.71553977E+00
  35   35   13     Br   35  --   2.57922074E+02  3.45278353E+01 -2.57310028E-01  7.71204633E+00
  36   36   14     Br   35  --   2.57760660E+02  3.48359124E+01 -1.50589178E-01  7.71252808E+00
  37   37   20     Br   35  --   2.84689352E+02  3.41521610E+01 -7.11160295E-02  7.72442953E+00
  38   38   19     Br   35  --   2.85775763E+02  3.43892852E+01  3.43479163E-01  7.73451836E+00
  39   39   15     Br   35  --   2.85059746E+02  3.41291157E+01  1.03359352E+00  7.72581827E+00
  40   40   17     Br   35  --   2.84809794E+02  3.41879617E+01 -6.45603932E-02  7.73512163E+00
  41   41   21     Lu   71  --   9.57622587E+01  6.41909152E+01 -9.27777043E-02  2.29544579E+01
  42   42   22     Lu   71  --   9.54558052E+01  6.41041137E+01 -5.92121525E-01  2.29552325E+01
  43   43   23     Lu   71  --   9.60156392E+01  6.37178539E+01  6.63972422E-02  2.29498527E+01
  44   44   24     Lu   71  --   9.59868148E+01  7.89130393E+01  4.39113314E-01  2.29491392E+01
  45   45   23     Lu   71  --   9.60149200E+01  6.37177962E+01  6.63923825E-02  2.29498404E+01
  46   46   24     Lu   71  --   9.59856532E+01  7.89129123E+01  4.38992749E-01  2.29491156E+01
  47   47   21     Lu   71  --   9.57617631E+01  6.41908761E+01 -9.28683678E-02  2.29544442E+01
  48   48   22     Lu   71  --   9.54565132E+01  6.41041219E+01 -5.92116162E-01  2.29552381E+01
------------------------------------------------------------------------------------------------
  Sum                            1.08037975E+04  1.79209699E+03 -1.00057740E-11  4.96000001E+02
```

The error bar is the root of the sum of the squares of the two changes in each element's mean. It covers the settings and the choice between these two functionals, and not the choice of how to divide space.

| Element | First run (e) | Lighter settings (e) | HSE06 (e) | ± |
| --- | --- | --- | --- | --- |
| K | +0.863 | +0.865 | +0.864 | 0.002 |
| Lu | +2.029 | +2.027 | +2.048 | 0.021 |
| Br | -0.723 | -0.723 | -0.728 | 0.005 |

Hirshfeld's rule divides space otherwise. It shares the density at each point among the atoms in proportion to their free, neutral densities, and usually gives smaller charges. Here it was applied to the smooth valence density of the first run.

```
* Integrated atomic properties
# Integrable properties 1 to 4
# Id   cp   ncp   Name  Z   mult     Volume            Pop             Lap          electrons
  1    1    1      K    19  --   2.80823313E+02  1.97601008E+01  1.55047469E+00  8.77882212E+00
  2    2    2      K    19  --   2.68758700E+02  1.86581067E+01  1.55895030E+00  8.79104447E+00
  3    3    3      K    19  --   2.72763056E+02  1.92680077E+01  1.53516713E+00  8.78663804E+00
  4    4    4      K    19  --   2.63715016E+02  2.00682045E+01  1.54108999E+00  8.79663710E+00
  5    5    4      K    19  --   2.63715016E+02  2.00682045E+01  1.54108999E+00  8.79663710E+00
  6    6    3      K    19  --   2.72763056E+02  1.92680077E+01  1.53516714E+00  8.78663804E+00
  7    7    2      K    19  --   2.68758700E+02  1.86581067E+01  1.55895030E+00  8.79104447E+00
  8    8    1      K    19  --   2.80823313E+02  1.97601008E+01  1.55047469E+00  8.77882212E+00
  9    9    5      Br   35  --   2.02015804E+02  3.43133093E+01 -1.14626778E+00  7.13275568E+00
  10   10   6      Br   35  --   2.00008848E+02  3.63412388E+01 -1.13600510E+00  7.13632228E+00
  11   11   7      Br   35  --   2.01471537E+02  3.37789443E+01 -1.12010090E+00  7.13414819E+00
  12   12   8      Br   35  --   2.01793773E+02  3.37857802E+01 -1.14770013E+00  7.13123994E+00
  13   13   9      Br   35  --   2.25594361E+02  3.77079005E+01 -1.06829228E+00  7.20160002E+00
  14   14   10     Br   35  --   2.23265410E+02  3.56054165E+01 -1.06164105E+00  7.19860602E+00
  15   15   11     Br   35  --   2.23426772E+02  3.40040615E+01 -1.04692030E+00  7.19582161E+00
  16   16   12     Br   35  --   2.27211647E+02  3.50207954E+01 -1.05351678E+00  7.19873646E+00
  17   17   13     Br   35  --   2.03195747E+02  3.50407261E+01 -1.11295316E+00  7.12737787E+00
  18   18   14     Br   35  --   2.03511087E+02  3.54782002E+01 -1.10678257E+00  7.12729980E+00
  19   19   15     Br   35  --   2.22038756E+02  3.50880924E+01 -9.81381499E-01  7.20543960E+00
  20   20   16     Br   35  --   2.03264347E+02  3.37350094E+01 -1.10928497E+00  7.13090967E+00
  21   21   17     Br   35  --   2.19046430E+02  4.43221301E+01 -1.05249165E+00  7.20748628E+00
  22   22   18     Br   35  --   2.04287551E+02  3.40950596E+01 -1.09464182E+00  7.12719909E+00
  23   23   19     Br   35  --   2.18899812E+02  3.46470509E+01 -1.01720626E+00  7.20486765E+00
  24   24   20     Br   35  --   2.21893344E+02  3.50713989E+01 -9.76567252E-01  7.20596079E+00
  25   25   7      Br   35  --   2.01471537E+02  3.37789443E+01 -1.12010090E+00  7.13414819E+00
  26   26   8      Br   35  --   2.01793773E+02  3.37857802E+01 -1.14770013E+00  7.13123994E+00
  27   27   5      Br   35  --   2.02015804E+02  3.43133093E+01 -1.14626778E+00  7.13275568E+00
  28   28   18     Br   35  --   2.04287551E+02  3.40950596E+01 -1.09464182E+00  7.12719909E+00
  29   29   11     Br   35  --   2.23426772E+02  3.40040615E+01 -1.04692030E+00  7.19582161E+00
  30   30   12     Br   35  --   2.27211647E+02  3.50207954E+01 -1.05351678E+00  7.19873646E+00
  31   31   9      Br   35  --   2.25594361E+02  3.77079005E+01 -1.06829228E+00  7.20160002E+00
  32   32   10     Br   35  --   2.23265410E+02  3.56054165E+01 -1.06164105E+00  7.19860602E+00
  33   33   6      Br   35  --   2.00008848E+02  3.63412388E+01 -1.13600510E+00  7.13632228E+00
  34   34   16     Br   35  --   2.03264347E+02  3.37350094E+01 -1.10928497E+00  7.13090967E+00
  35   35   13     Br   35  --   2.03195747E+02  3.50407261E+01 -1.11295316E+00  7.12737787E+00
  36   36   14     Br   35  --   2.03511087E+02  3.54782002E+01 -1.10678257E+00  7.12729980E+00
  37   37   20     Br   35  --   2.21893344E+02  3.50713989E+01 -9.76567252E-01  7.20596079E+00
  38   38   19     Br   35  --   2.18899812E+02  3.46470509E+01 -1.01720626E+00  7.20486765E+00
  39   39   15     Br   35  --   2.22038756E+02  3.50880924E+01 -9.81381499E-01  7.20543960E+00
  40   40   17     Br   35  --   2.19046430E+02  4.43221301E+01 -1.05249165E+00  7.20748628E+00
  41   41   21     Lu   71  --   2.28393653E+02  6.85602734E+01  2.75048770E+00  2.45492555E+01
  42   42   22     Lu   71  --   2.27689181E+02  6.92641215E+01  2.75462745E+00  2.45486648E+01
  43   43   23     Lu   71  --   2.29580749E+02  6.72084238E+01  2.78300469E+00  2.45405677E+01
  44   44   24     Lu   71  --   2.29249849E+02  6.87477326E+01  2.75795153E+00  2.45426001E+01
  45   45   23     Lu   71  --   2.29580749E+02  6.72084238E+01  2.78300469E+00  2.45405677E+01
  46   46   24     Lu   71  --   2.29249849E+02  6.87477326E+01  2.75795153E+00  2.45426001E+01
  47   47   21     Lu   71  --   2.28393653E+02  6.85602734E+01  2.75048770E+00  2.45492555E+01
  48   48   22     Lu   71  --   2.27689181E+02  6.92641215E+01  2.75462745E+00  2.45486648E+01
------------------------------------------------------------------------------------------------
  Sum                            1.08037975E+04  1.83914017E+03 -1.11572662E-09  4.96000002E+02
```

critic2 took 42.3 s, reading the grids included, with 16 threads (Intel(R) Xeon(R) Processor).

| Element | Valence | Mean N | Hirshfeld charge (e) | Bader charge (e) |
| --- | --- | --- | --- | --- |
| K | 9 | 8.788 | +0.212 | +0.863 |
| Lu | 25 | 24.545 | +0.455 | +2.029 |
| Br | 7 | 7.167 | -0.167 | -0.723 |

The nominal charges are oxidation states that were assumed with the composition, and not calculated, so they need not be this structure's. Against them the mean Bader charges are K +0.86 for +1 (86%), Lu +2.03 for +3 (68%) and Br -0.72 for -1 (72%).

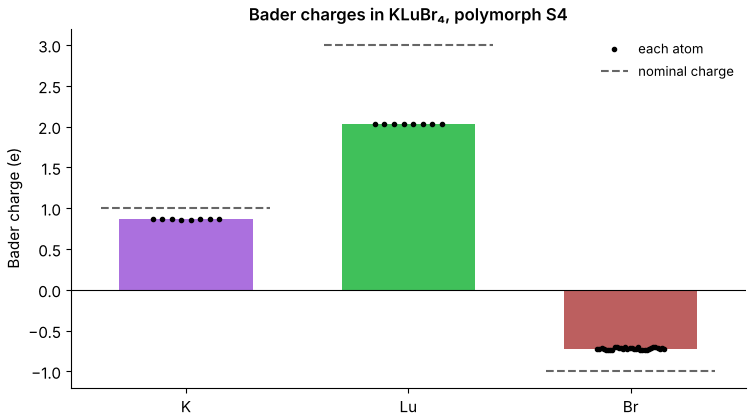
The Bader charge of each atom (dots) and each element's mean (bars), with the assumed nominal charges (dashed).

Neighbours are pairs with no third atom in the sphere that they span, and within 1.2 times either atom's nearest distance, with each distance scaled by the two covalent radii. A contact with under a fifth of the density of the densest one between the same elements is left out, as is one whose line dips twice. Along each pair's straight line the density of all electrons was interpolated, and its least value found. That lies close to the bond critical point of an unbent bond. It is low where closed shells touch, and higher where electrons are shared. Its place divides the distance into two radii.

| Pair | Distance (Å) | In the cell | Least density (e/Å³) | First radius (Å) | Second radius (Å) |
| --- | --- | --- | --- | --- | --- |
| Lu1–Br16 | 2.652 | 2 | 0.378 | 1.25 | 1.41 |
| Lu2–Br11 | 2.655 | 2 | 0.376 | 1.25 | 1.41 |
| Lu4–Br15 | 2.662 | 2 | 0.369 | 1.25 | 1.41 |
| Lu3–Br13 | 2.668 | 2 | 0.363 | 1.25 | 1.41 |
| Lu3–Br7 | 2.670 | 2 | 0.361 | 1.23 | 1.44 |
| Lu2–Br6 | 2.677 | 2 | 0.354 | 1.26 | 1.42 |
| Lu4–Br8 | 2.679 | 2 | 0.356 | 1.26 | 1.42 |
| Lu1–Br5 | 2.680 | 2 | 0.354 | 1.26 | 1.42 |
| Lu4–Br9 | 2.732 | 2 | 0.312 | 1.28 | 1.45 |
| Lu2–Br14 | 2.733 | 2 | 0.316 | 1.26 | 1.48 |
| Lu3–Br12 | 2.734 | 2 | 0.311 | 1.28 | 1.45 |
| Lu1–Br10 | 2.740 | 2 | 0.312 | 1.26 | 1.48 |
| Lu2–Br2 | 2.752 | 2 | 0.302 | 1.27 | 1.49 |
| Lu3–Br3 | 2.760 | 2 | 0.297 | 1.27 | 1.49 |
| Lu1–Br1 | 2.768 | 2 | 0.292 | 1.27 | 1.49 |
| Lu4–Br4 | 2.774 | 2 | 0.290 | 1.28 | 1.50 |
| Lu4–Br9 | 2.804 | 2 | 0.272 | 1.29 | 1.51 |
| Lu2–Br14 | 2.807 | 2 | 0.268 | 1.29 | 1.52 |
| Lu1–Br12 | 2.812 | 2 | 0.268 | 1.29 | 1.52 |
| Lu3–Br10 | 2.813 | 2 | 0.265 | 1.29 | 1.52 |
| Lu3–Br1 | 2.828 | 2 | 0.256 | 1.30 | 1.53 |
| Lu1–Br3 | 2.834 | 2 | 0.253 | 1.30 | 1.53 |
| Lu2–Br2 | 2.839 | 2 | 0.249 | 1.31 | 1.53 |
| Lu4–Br4 | 2.844 | 2 | 0.248 | 1.31 | 1.54 |
| K2–Br2 | 3.240 | 2 | 0.077 | 1.49 | 1.75 |
| K2–Br15 | 3.243 | 2 | 0.078 | 1.49 | 1.75 |
| K2–Br13 | 3.262 | 2 | 0.077 | 1.50 | 1.76 |
| K1–Br13 | 3.268 | 2 | 0.074 | 1.50 | 1.76 |
| K4–Br6 | 3.275 | 2 | 0.076 | 1.47 | 1.80 |
| K4–Br11 | 3.277 | 2 | 0.075 | 1.47 | 1.80 |
| K4–Br3 | 3.277 | 2 | 0.071 | 1.51 | 1.77 |
| K1–Br1 | 3.310 | 2 | 0.066 | 1.52 | 1.79 |
| K3–Br5 | 3.311 | 2 | 0.071 | 1.49 | 1.82 |
| K3–Br16 | 3.313 | 2 | 0.070 | 1.49 | 1.82 |
| K1–Br15 | 3.318 | 2 | 0.068 | 1.49 | 1.82 |
| K3–Br4 | 3.334 | 2 | 0.063 | 1.53 | 1.80 |
| K3–Br11 | 3.338 | 2 | 0.066 | 1.50 | 1.84 |
| K4–Br7 | 3.348 | 2 | 0.062 | 1.54 | 1.81 |
| K4–Br16 | 3.349 | 2 | 0.065 | 1.51 | 1.84 |
| K2–Br7 | 3.365 | 2 | 0.063 | 1.51 | 1.85 |
| K4–Br10 | 3.369 | 2 | 0.057 | 1.55 | 1.82 |
| K1–Br8 | 3.387 | 2 | 0.061 | 1.52 | 1.86 |
| K3–Br14 | 3.388 | 2 | 0.055 | 1.56 | 1.83 |
| K2–Br6 | 3.410 | 2 | 0.054 | 1.57 | 1.84 |
| K1–Br12 | 3.425 | 2 | 0.049 | 1.58 | 1.85 |
| K2–Br9 | 3.471 | 2 | 0.044 | 1.60 | 1.87 |
| K3–Br8 | 3.541 | 2 | 0.044 | 1.59 | 1.95 |
| K3–Br8 | 3.551 | 2 | 0.040 | 1.60 | 1.95 |
| K1–Br5 | 3.553 | 2 | 0.040 | 1.60 | 1.95 |
| K1–Br5 | 3.587 | 2 | 0.040 | 1.61 | 1.97 |
| K4–Br7 | 3.691 | 2 | 0.033 | 1.66 | 2.03 |
| K2–Br6 | 3.712 | 2 | 0.031 | 1.67 | 2.04 |
| K2–Br4 | 3.879 | 2 | 0.021 | 1.75 | 2.13 |

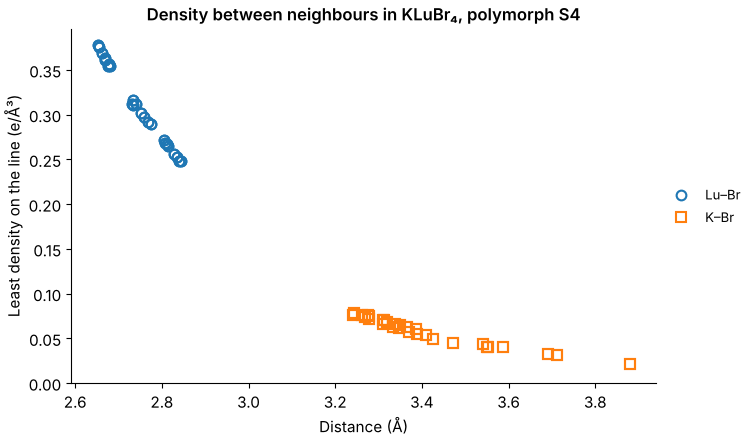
The least electron density on the straight line between each pair of neighbours, against their distance.

This is the density in e/Å³ along the densest contact of each pair of elements, against the share of the way from the first atom to the second.

| Share | Lu–Br, 2.65 Å | K–Br, 3.24 Å |
| --- | --- | --- |
| 0.15 | 28.6 | 3.94 |
| 0.20 | 9.18 | 2.35 |
| 0.25 | 4.1 | 1.12 |
| 0.30 | 1.89 | 0.489 |
| 0.35 | 0.906 | 0.213 |
| 0.40 | 0.51 | 0.107 |
| 0.45 | 0.383 | 0.0785 |
| 0.50 | 0.397 | 0.0921 |
| 0.55 | 0.489 | 0.141 |
| 0.60 | 0.654 | 0.237 |
| 0.65 | 0.902 | 0.405 |
| 0.70 | 1.25 | 0.688 |
| 0.75 | 1.83 | 1.13 |
| 0.80 | 3.91 | 1.94 |
| 0.85 | 15.9 | 5.89 |

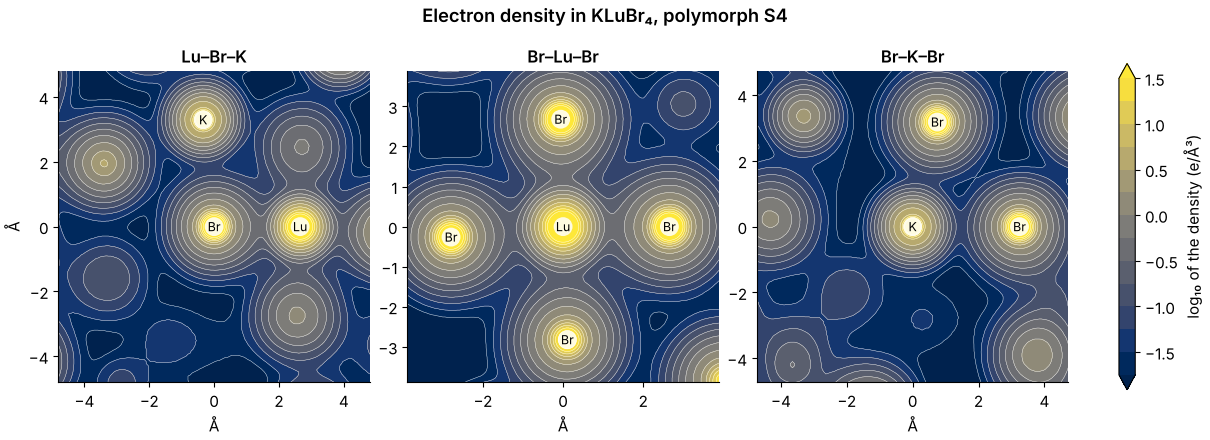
The density of all electrons in planes through Lu–Br–K, Br–Lu–Br and Br–K–Br, with contours a quarter of a decade apart. Atoms within 0.35 Å of a plane are labelled.

The electron localisation function, ELF, is near 1 where electrons pair, 0.5 in a uniform gas, and near 0 between closed shells. It was found from the smooth valence orbitals on a grid of 40×90×108 points, so it is only qualitative near a nucleus, and means nothing inside the cores. These are its values along the same lines.

| Share | Lu–Br | K–Br |
| --- | --- | --- |
| 0.25 | 0.65 | 0.85 |
| 0.30 | 0.54 | 0.72 |
| 0.35 | 0.35 | 0.36 |
| 0.40 | 0.20 | 0.06 |
| 0.45 | 0.19 | 0.03 |
| 0.50 | 0.37 | 0.12 |
| 0.55 | 0.66 | 0.50 |
| 0.60 | 0.81 | 0.77 |
| 0.65 | 0.85 | 0.86 |
| 0.70 | 0.86 | 0.89 |
| 0.75 | 0.83 | 0.90 |

| Pair | Mean ELF where the density is least |
| --- | --- |
| Lu–Br | 0.18 |
| K–Br | 0.02 |

Its maxima above 0.6 that lie over 0.45 Å from every nucleus mark bonding pairs, lone pairs, or the closed outer shell of an anion or a cation. One this close to a heavy atom can lie inside its core. In a void with almost no density the function is unreliable. Those over 0.5 Å beyond the nearest atom's covalent radius aren't listed. This is the highest beside each site.

| Nearest site | ELF | Fractional position | Distance (Å) | Next nearest | Its distance (Å) |
| --- | --- | --- | --- | --- | --- |
| Br3 | 0.91 | 0.350 0.933 0.491 | 0.81 | Lu3 | 3.25 |
| Br10 | 0.91 | 0.000 0.156 0.611 | 0.82 | Lu3 | 3.18 |
| Br14 | 0.91 | 0.625 0.089 0.889 | 0.80 | Lu2 | 3.14 |
| Br2 | 0.91 | 0.975 0.178 0.991 | 0.84 | Br4 | 3.21 |
| Br4 | 0.90 | 0.150 0.322 0.019 | 0.86 | K2 | 3.12 |
| Br1 | 0.90 | 0.400 0.578 0.509 | 0.82 | Br1 | 3.05 |
| Br9 | 0.90 | 0.350 0.656 0.917 | 0.84 | K2 | 2.96 |
| Br12 | 0.90 | 0.125 0.400 0.417 | 0.83 | K1 | 2.97 |
| Br16 | 0.90 | 0.675 0.144 0.694 | 0.80 | Lu1 | 3.14 |
| Br8 | 0.90 | 0.375 0.700 0.130 | 0.82 | K3 | 3.01 |
| Br11 | 0.90 | 0.050 0.900 0.194 | 0.79 | Lu2 | 3.16 |
| Br5 | 0.90 | 0.925 0.544 0.380 | 0.85 | Br12 | 3.02 |
| Br6 | 0.90 | 0.450 0.211 0.120 | 0.84 | K2 | 3.08 |
| Br7 | 0.90 | 0.175 0.044 0.370 | 0.80 | K4 | 2.97 |
| Br15 | 0.90 | 0.050 0.389 0.194 | 0.85 | K2 | 2.43 |
| Br13 | 0.90 | 0.600 0.367 0.306 | 0.82 | K1 | 2.45 |
| K1 | 0.88 | 0.400 0.511 0.287 | 0.67 | Br8 | 2.98 |
| K3 | 0.88 | 0.150 0.278 0.787 | 0.67 | Br5 | 2.96 |
| K2 | 0.88 | 0.925 0.767 0.796 | 0.69 | Br15 | 2.94 |
| K4 | 0.88 | 0.425 0.989 0.713 | 0.65 | Br16 | 2.93 |
| Lu1 | 0.70 | 0.300 0.256 0.583 | 0.58 | Br10 | 2.31 |
| Lu3 | 0.70 | 0.050 0.756 0.583 | 0.56 | Br12 | 2.25 |
| Lu4 | 0.70 | 0.175 0.544 0.074 | 0.53 | Br4 | 2.36 |
| Lu2 | 0.70 | 0.775 0.044 0.074 | 0.54 | Br2 | 2.34 |

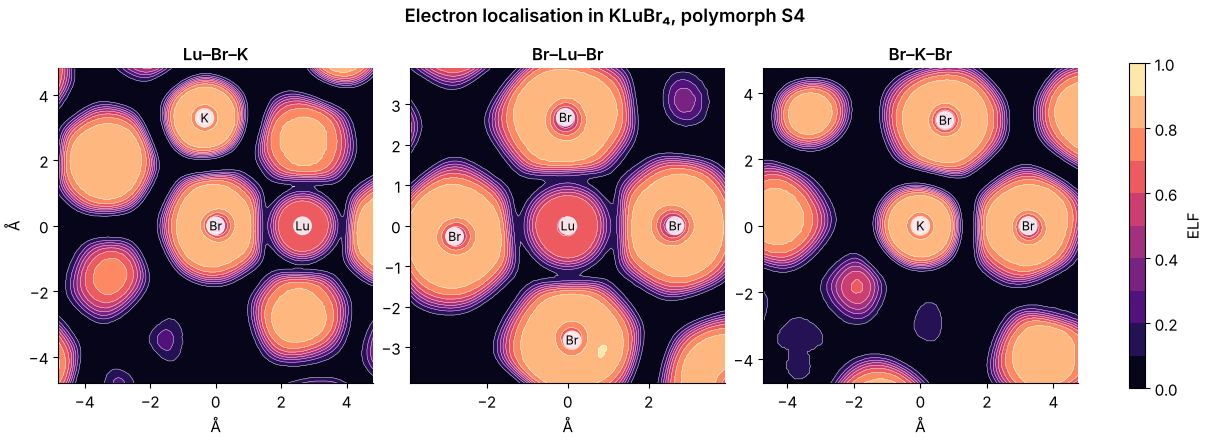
The electron localisation function of the valence electrons in planes through Lu–Br–K, Br–Lu–Br and Br–K–Br. Atoms within 0.35 Å of a plane are labelled, and values inside their cores mean nothing. Any specks or ragged edges where the density is low are numerical noise.

VASP averages an electron's electrostatic energy in the smooth density over a small sphere round each nucleus. Between atoms of one element, a lower energy tends to bind the core electrons more tightly. It isn't a core level, which also feels exchange and correlation, and the true shape of the atom's own shells inside its sphere. So calculated core levels can split by more or less. These are VASP's values in eV, with the atoms in order of atomic number.

```
 average (electrostatic) potential at core
       1 -85.3049       2 -85.2031       3 -85.2335       4 -85.1255       5 -85.1255
       6 -85.2335       7 -85.2031       8 -85.3049       9 -69.5009      10 -69.4297
      11 -69.4224      12 -69.5098      13 -68.9072      14 -68.9034      15 -68.9041
      16 -68.9126      17 -69.4419      18 -69.4114      19 -68.7004      20 -69.4002
      21 -68.7969      22 -69.3777      23 -68.8298      24 -68.6947      25 -69.4224
      26 -69.5098      27 -69.5009      28 -69.3777      29 -68.9041      30 -68.9126
      31 -68.9072      32 -68.9034      33 -69.4297      34 -69.4002      35 -69.4419
      36 -69.4114      37 -68.6947      38 -68.8298      39 -68.7004      40 -68.7969
      41 -42.6255      42 -42.6059      43 -42.6833      44 -42.7134      45 -42.6833
      46 -42.7134      47 -42.6255      48 -42.6059
```

| Site | Energy at the core (eV) | Below the element's mean (eV) | Madelung potential of the Bader charges (V) | Of the nominal charges (V) |
| --- | --- | --- | --- | --- |
| K1 | -85.305 | +0.09 | -6.93 | -8.68 |
| K2 | -85.203 | -0.01 | -6.93 | -8.70 |
| K3 | -85.234 | +0.02 | -6.68 | -8.39 |
| K4 | -85.126 | -0.09 | -6.74 | -8.50 |
| Lu1 | -42.626 | -0.03 | -13.72 | -19.82 |
| Lu2 | -42.606 | -0.05 | -13.79 | -19.90 |
| Lu3 | -42.683 | +0.03 | -13.89 | -19.97 |
| Lu4 | -42.713 | +0.06 | -13.75 | -19.80 |
| Br1 | -69.501 | +0.37 | +7.31 | +10.56 |
| Br2 | -69.430 | +0.30 | +7.23 | +10.49 |
| Br3 | -69.422 | +0.29 | +7.19 | +10.45 |
| Br4 | -69.510 | +0.38 | +7.35 | +10.58 |
| Br5 | -68.907 | -0.23 | +5.98 | +8.04 |
| Br6 | -68.903 | -0.23 | +6.02 | +8.12 |
| Br7 | -68.904 | -0.23 | +5.83 | +7.89 |
| Br8 | -68.913 | -0.22 | +5.85 | +7.87 |
| Br9 | -69.442 | +0.31 | +7.04 | +10.35 |
| Br10 | -69.411 | +0.28 | +6.95 | +10.19 |
| Br11 | -68.700 | -0.43 | +5.39 | +7.37 |
| Br12 | -69.400 | +0.27 | +6.96 | +10.20 |
| Br13 | -68.797 | -0.34 | +5.76 | +7.78 |
| Br14 | -69.378 | +0.24 | +6.85 | +10.07 |
| Br15 | -68.830 | -0.30 | +5.74 | +7.75 |
| Br16 | -68.695 | -0.44 | +5.28 | +7.23 |

The Madelung potentials are Ewald sums over point charges at the other nuclei. A higher one binds electrons more tightly, but it leaves out the atom's own charge and the shapes of its neighbours, so it need not follow small shifts. Their energy, E = ½ Σ qV, is -4.37 eV per atom with the Bader charges and -8.70 with the nominal ones.

## Thermal expansion and heat capacity of polymorph S4

The phonons here are calculated in the learned interatomic potential that was used for the structure search.

A harmonic crystal doesn't expand. A real one does because its frequencies change with strain, so that straining it can lower the phonons' free energy at the cost of some elastic energy. Two routes are taken. The first expands to first order about the static structure, which gives every direction. The second finds the least of the free energy over several volumes, which also gives the bulk modulus against temperature, but it keeps the static shape of the cell at each volume. Neither includes the change of frequency that the phonons' own amplitudes bring.

### Polymorph S4

The structure (P-1, 48 atoms) was taken from DFT and relaxed again in the learned potential, since phonons need a structure at rest in the forces that are used. Its volume went from 33.353 to 33.387 Å³ per atom, a change of 0.1%, and the furthest that an atom moved within the cell was 0.045 Å. The conventional cell is then a = 6.708, b = 14.320 and c = 17.222 Å, with α = 83.8°, β = 89.0° and γ = 77.0°.

The force constants come from moving each of the 48 atoms of the primitive cell by ±0.02 Å along three axes, in a supercell of 240 atoms whose shortest repeat is 21.3 Å. On a mesh of 12×6×4 wave vectors, which avoids Γ, the frequencies reach 6.28 THz and average 3.01 THz. As interpolated, the lowest is imaginary, at 0.18i THz, and the 0.04% of the modes that are imaginary or under 0.1 THz are left out of every sum.

The softest interpolated modes were calculated again in supercells that hold their wave vectors, which are given in the conventional cell's reciprocal axes.

| q | Atoms in the supercell | Lowest mode as interpolated (THz) | Calculated directly (THz) |
| --- | --- | --- | --- |
| (0, −2/7, 1/7) | 336 | 0.19i | 0.19 |
| (0, 1/3, −1/6) | 288 | 0.18i | 0.22 |

The mesh's modes are spread as follows, per atom of the crystal. Each mode is divided among the elements by their shares of its kinetic energy.

| Frequency (THz) | All | K | Br | Lu |
| --- | --- | --- | --- | --- |
| 0.00 to 0.21 | 0.0035 | 0.0003 | 0.0020 | 0.0012 |
| 0.21 to 0.42 | 0.0208 | 0.0016 | 0.0125 | 0.0068 |
| 0.42 to 0.63 | 0.0797 | 0.0065 | 0.0511 | 0.0221 |
| 0.63 to 0.84 | 0.1040 | 0.0073 | 0.0694 | 0.0273 |
| 0.84 to 1.05 | 0.1016 | 0.0080 | 0.0657 | 0.0279 |
| 1.05 to 1.26 | 0.1046 | 0.0097 | 0.0778 | 0.0171 |
| 1.26 to 1.47 | 0.1431 | 0.0159 | 0.1127 | 0.0145 |
| 1.47 to 1.68 | 0.2040 | 0.0219 | 0.1502 | 0.0319 |
| 1.68 to 1.88 | 0.1853 | 0.0228 | 0.1351 | 0.0274 |
| 1.88 to 2.09 | 0.1453 | 0.0181 | 0.1031 | 0.0240 |
| 2.09 to 2.30 | 0.1434 | 0.0299 | 0.0882 | 0.0253 |
| 2.30 to 2.51 | 0.1652 | 0.0318 | 0.1079 | 0.0256 |
| 2.51 to 2.72 | 0.1241 | 0.0316 | 0.0707 | 0.0218 |
| 2.72 to 2.93 | 0.1066 | 0.0391 | 0.0532 | 0.0143 |
| 2.93 to 3.14 | 0.0689 | 0.0387 | 0.0266 | 0.0036 |
| 3.14 to 3.35 | 0.0978 | 0.0646 | 0.0306 | 0.0026 |
| 3.35 to 3.56 | 0.0745 | 0.0441 | 0.0284 | 0.0021 |
| 3.56 to 3.77 | 0.0923 | 0.0505 | 0.0394 | 0.0024 |
| 3.77 to 3.98 | 0.0611 | 0.0141 | 0.0449 | 0.0021 |
| 3.98 to 4.19 | 0.1994 | 0.0177 | 0.1751 | 0.0066 |
| 4.19 to 4.40 | 0.1076 | 0.0150 | 0.0884 | 0.0042 |
| 4.61 to 4.82 | 0.0574 | 0.0018 | 0.0487 | 0.0070 |
| 4.82 to 5.03 | 0.1127 | 0.0034 | 0.0886 | 0.0207 |
| 5.03 to 5.24 | 0.1361 | 0.0016 | 0.1034 | 0.0311 |
| 5.24 to 5.45 | 0.0884 | 0.0007 | 0.0585 | 0.0291 |
| 5.45 to 5.65 | 0.0952 | 0.0012 | 0.0596 | 0.0344 |
| 5.65 to 5.86 | 0.0745 | 0.0007 | 0.0468 | 0.0269 |
| 5.86 to 6.07 | 0.0800 | 0.0012 | 0.0483 | 0.0306 |
| 6.07 to 6.28 | 0.0223 | 0.0004 | 0.0128 | 0.0091 |

#### Heat capacity and entropy

With x = hν/kT, a mode adds k·x²eˣ/(eˣ − 1)² to the heat capacity, k[x/(eˣ − 1) − ln(1 − e⁻ˣ)] to the entropy, and hν/2 + kT ln(1 − e⁻ˣ) to the free energy. These are averaged over the mesh, and given per atom. The mean square frequency is 11.61 THz², which corresponds to a Debye temperature of (h/k)·√(5⟨ν²⟩/3) = 211 K.

| T (K) | Free energy (meV) | Energy (meV) | Entropy (k) | Cv (k) | Cv (J/(g K)) |
| --- | --- | --- | --- | --- | --- |
| 0 | 18.65 | 18.65 | 0.0000 | 0.0000 | 0.0000 |
| 30 | 18.10 | 19.68 | 0.6117 | 0.9881 | 0.0924 |
| 40 | 17.43 | 20.69 | 0.9472 | 1.3515 | 0.1263 |
| 50 | 16.46 | 21.99 | 1.2823 | 1.6538 | 0.1546 |
| 75 | 12.84 | 26.17 | 2.0612 | 2.1732 | 0.2031 |
| 100 | 7.66 | 31.19 | 2.7300 | 2.4626 | 0.2302 |
| 125 | 1.15 | 36.69 | 3.2990 | 2.6292 | 0.2458 |
| 150 | −6.49 | 42.47 | 3.7880 | 2.7309 | 0.2553 |
| 200 | −24.62 | 54.51 | 4.5908 | 2.8412 | 0.2656 |
| 250 | −45.82 | 66.88 | 5.2313 | 2.8958 | 0.2707 |
| 300 | −69.54 | 79.43 | 5.7622 | 2.9264 | 0.2735 |
| 350 | −95.37 | 92.08 | 6.2149 | 2.9452 | 0.2753 |
| 400 | −123.01 | 104.80 | 6.6090 | 2.9575 | 0.2765 |
| 450 | −152.25 | 117.56 | 6.9579 | 2.9661 | 0.2773 |
| 500 | −182.92 | 130.35 | 7.2707 | 2.9722 | 0.2778 |
| 600 | −247.98 | 156.00 | 7.8134 | 2.9802 | 0.2786 |
| 700 | −317.34 | 181.71 | 8.2732 | 2.9851 | 0.2790 |
| 800 | −390.39 | 207.45 | 8.6720 | 2.9883 | 0.2793 |
| 900 | −466.67 | 233.21 | 9.0241 | 2.9905 | 0.2795 |
| 1000 | −545.81 | 258.98 | 9.3393 | 2.9920 | 0.2797 |

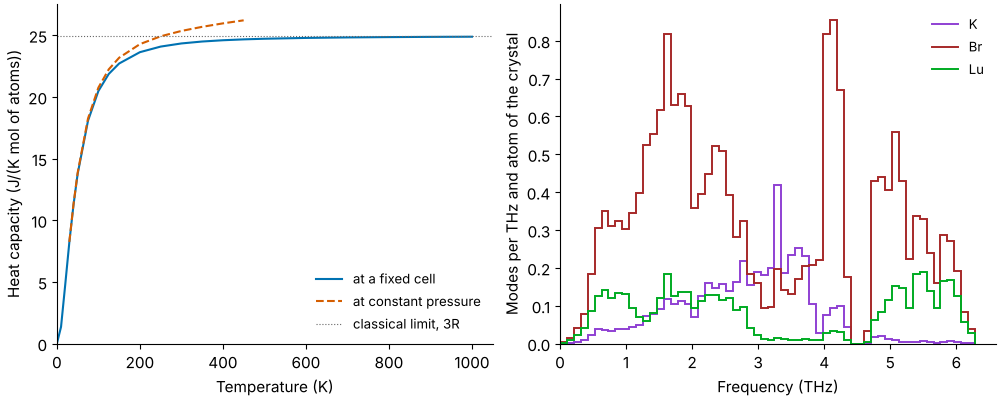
The lattice's heat capacity in S4 (left), and the density of the phonons from which it comes, divided among the elements by their shares of each mode's kinetic energy (right). The curve at constant pressure ends before the strain from warming passes 1.7% in the mean or 3% in one direction.

#### Stiffness

The cell was strained by ±0.6% in each of the six Voigt directions, with shears as engineering strains, and its atoms were relaxed each time. x, y and z are the Cartesian axes in which the conventional cell's unit vectors are a = (1.000, 0.001, 0.000), b = (0.223, 0.975, −0.003), c = (0.017, 0.110, 0.994). Stresses are in GPa, and positive in tension.

| Strain | xx | yy | zz | yz | xz | xy | Energy (meV/atom) | Largest shift (Å) |
| --- | --- | --- | --- | --- | --- | --- | --- | --- |
| +xx | 0.161 | 0.045 | 0.050 | 0.011 | −0.004 | −0.011 | 0.105 | 0.018 |
| −xx | −0.169 | −0.048 | −0.053 | −0.011 | 0.004 | 0.011 | 0.108 | 0.017 |
| +yy | 0.045 | 0.088 | 0.061 | 0.008 | 0.001 | 0.001 | 0.059 | 0.019 |
| −yy | −0.048 | −0.094 | −0.065 | −0.007 | −0.001 | −0.002 | 0.062 | 0.019 |
| +zz | 0.050 | 0.061 | 0.132 | 0.030 | −0.003 | −0.007 | 0.087 | 0.024 |
| −zz | −0.053 | −0.065 | −0.142 | −0.029 | 0.003 | 0.007 | 0.091 | 0.024 |
| +yz | 0.011 | 0.007 | 0.029 | 0.044 | −0.005 | 0.000 | 0.031 | 0.011 |
| −yz | −0.012 | −0.008 | −0.031 | −0.043 | 0.005 | 0.000 | 0.031 | 0.011 |
| +xz | −0.005 | 0.001 | −0.004 | −0.005 | 0.046 | 0.006 | 0.032 | 0.013 |
| −xz | 0.003 | −0.001 | 0.003 | 0.005 | −0.046 | −0.006 | 0.032 | 0.013 |
| +xy | −0.011 | 0.001 | −0.007 | 0.000 | 0.006 | 0.031 | 0.023 | 0.014 |
| −xy | 0.010 | −0.002 | 0.006 | 0.000 | −0.006 | −0.031 | 0.023 | 0.014 |

Each column of the stiffness is the difference between two such stresses over 0.012. So C₁₁ = (0.161 − (−0.169))/0.012 = 27.5 GPa. Making the matrix symmetric and giving it the relaxed structure's symmetry changes no entry by more than 0.1 GPa.

| C (GPa) | xx | yy | zz | yz | xz | xy |
| --- | --- | --- | --- | --- | --- | --- |
| xx | 27.5 | 7.8 | 8.6 | 1.9 | −0.7 | −1.8 |
| yy | 7.8 | 15.2 | 10.5 | 1.2 | 0.1 | 0.2 |
| zz | 8.6 | 10.5 | 22.8 | 4.9 | −0.5 | −1.1 |
| yz | 1.9 | 1.2 | 4.9 | 7.3 | −0.8 | 0.0 |
| xz | −0.7 | 0.1 | −0.5 | −0.8 | 7.6 | 1.0 |
| xy | −1.8 | 0.2 | −1.1 | 0.0 | 1.0 | 5.2 |

Its least eigenvalue is 4.2 GPa, so it resists every strain. Its inverse is the compliance S, and one over the sum of S's upper left nine entries is the static bulk modulus under even pressure, 11.8 GPa.

#### Grüneisen parameters

The force constants were calculated again in each of the twelve strained cells. A mode with eigenvector e and angular frequency ω then has γᵢ = −⟨e|∂D/∂εᵢ|e⟩/(2ω²) = −∂ln ω/∂εᵢ, where D is the dynamical matrix, and its volume parameter is the mean of γ along x, y and z. The optical modes at Γ are these. Modes within 0.005 THz share their mean. No separate long-range electric term is added to the phonons, so the splitting of longitudinal from transverse optical modes is missing at Γ and rough near it.

| Mode | THz | Mostly | γ xx | γ yy | γ zz | γ volume |
| --- | --- | --- | --- | --- | --- | --- |
| 4 | 0.48 | Br 67% | 4.37 | −1.30 | −0.85 | 0.74 |
| 5 | 0.53 | Br 68% | 2.22 | −0.03 | −1.86 | 0.11 |
| 6 | 0.55 | Br 59% | 2.31 | 0.90 | 1.23 | 1.48 |
| 7 | 0.57 | Br 61% | 3.46 | 1.58 | 2.00 | 2.35 |
| 8 | 0.59 | Br 62% | 3.53 | 3.17 | 1.44 | 2.71 |
| 9 | 0.60 | Br 62% | 3.48 | 1.22 | 3.01 | 2.57 |
| 10 | 0.73 | Br 73% | 1.26 | 3.22 | 2.96 | 2.48 |
| 11 | 0.80 | Br 70% | 2.57 | 0.91 | 3.66 | 2.38 |
| 12 | 0.81 | Br 65% | 2.76 | 3.27 | 2.20 | 2.74 |
| 13 | 0.87 | Br 70% | 2.12 | 1.50 | 2.58 | 2.06 |
| 14 | 0.94 | Br 60% | 2.20 | 4.29 | 1.04 | 2.51 |
| 15 | 0.98 | Br 64% | 2.10 | 2.93 | 1.23 | 2.09 |
| 16 | 1.01 | Br 57% | 2.26 | 2.76 | 4.26 | 3.09 |
| 17 | 1.09 | Br 78% | 2.15 | 0.95 | 1.21 | 1.44 |
| 18 | 1.09 | Br 77% | 2.15 | 0.95 | 1.21 | 1.44 |
| 19 | 1.14 | Br 83% | 2.00 | 0.75 | 0.82 | 1.19 |
| 20 | 1.19 | Br 84% | 2.79 | 1.41 | 1.72 | 1.97 |
| 21 | 1.21 | Br 74% | 1.62 | 1.01 | 1.12 | 1.25 |
| 22 | 1.24 | Br 82% | 2.31 | 0.86 | 1.11 | 1.43 |
| 23 | 1.31 | Br 86% | 1.64 | 0.72 | 0.48 | 0.95 |
| 24 | 1.33 | Br 86% | 3.14 | 1.48 | 1.14 | 1.92 |
| 25 | 1.38 | Br 77% | 3.93 | 1.60 | 1.89 | 2.48 |
| 26 | 1.39 | Br 85% | 2.53 | 1.44 | 1.11 | 1.69 |
| 27 | 1.42 | Br 80% | 3.38 | 1.43 | 1.33 | 2.05 |
| 28 | 1.52 | Br 78% | 3.30 | 0.98 | 1.00 | 1.76 |
| 29 | 1.54 | Br 80% | 2.63 | 1.20 | 1.31 | 1.71 |
| 30 | 1.57 | Br 73% | 2.31 | 1.29 | 1.31 | 1.64 |
| 31 | 1.58 | Br 78% | 2.83 | 1.50 | 1.70 | 2.01 |
| 32 | 1.60 | Br 66% | 1.94 | 0.90 | 0.78 | 1.21 |
| 33 | 1.61 | Br 70% | 1.62 | 0.74 | 0.90 | 1.09 |
| 34 | 1.64 | Br 74% | 2.27 | 1.35 | 1.71 | 1.78 |
| 35 | 1.65 | Br 73% | 1.61 | 1.10 | 0.95 | 1.22 |
| 36 | 1.67 | Br 69% | 2.25 | 1.02 | 1.39 | 1.55 |
| 37 | 1.68 | Br 70% | 1.55 | 0.83 | 1.07 | 1.15 |
| 38 | 1.72 | Br 79% | 1.67 | 1.30 | 1.74 | 1.57 |
| 39 | 1.72 | Br 72% | 1.67 | 1.30 | 1.74 | 1.57 |
| 40 | 1.75 | Br 81% | 1.97 | 1.34 | 1.09 | 1.47 |
| 41 | 1.78 | Br 59% | 1.48 | 0.86 | 1.09 | 1.14 |
| 42 | 1.81 | Br 68% | 1.49 | 1.40 | 0.72 | 1.20 |
| 43 | 1.82 | Br 66% | 2.18 | 1.12 | 1.58 | 1.62 |
| 44 | 1.83 | Br 74% | 1.61 | 1.15 | 1.24 | 1.33 |
| 45 | 1.86 | Br 65% | 1.62 | 1.09 | 0.75 | 1.16 |
| 46 | 1.90 | Br 72% | 1.47 | 1.06 | 1.25 | 1.26 |
| 47 | 1.96 | Br 68% | 1.79 | 0.92 | 0.96 | 1.22 |
| 48 | 1.97 | Br 75% | 0.84 | 1.20 | 0.65 | 0.89 |
| 49 | 1.99 | Br 75% | 1.41 | 0.62 | 1.08 | 1.04 |
| 50 | 2.03 | Br 65% | 1.26 | 1.22 | 0.78 | 1.09 |
| 51 | 2.07 | Br 69% | 1.41 | 1.01 | 0.88 | 1.10 |
| 52 | 2.08 | Br 69% | 1.11 | 0.84 | 0.70 | 0.88 |
| 53 | 2.10 | Br 69% | 1.45 | 0.89 | 0.78 | 1.04 |
| 54 | 2.15 | Br 85% | 1.77 | 1.15 | 0.91 | 1.28 |
| 55 | 2.17 | Br 64% | 1.63 | 0.90 | 0.84 | 1.12 |
| 56 | 2.18 | Br 72% | 1.63 | 0.90 | 0.84 | 1.12 |
| 57 | 2.21 | Br 57% | 1.40 | 1.15 | 0.95 | 1.17 |
| 58 | 2.23 | Br 65% | 2.00 | 1.28 | 0.89 | 1.39 |
| 59 | 2.30 | Br 49% | 1.75 | 1.34 | 1.05 | 1.38 |
| 60 | 2.32 | Br 59% | 1.56 | 1.24 | 1.03 | 1.28 |
| 61 | 2.32 | Br 66% | 1.56 | 1.24 | 1.03 | 1.28 |
| 62 | 2.37 | Br 51% | 2.65 | 1.76 | 1.34 | 1.91 |
| 63 | 2.42 | Br 55% | 1.66 | 1.42 | 1.07 | 1.38 |
| 64 | 2.42 | Br 75% | 1.40 | 0.72 | 0.54 | 0.89 |
| 65 | 2.46 | Br 71% | 1.74 | 1.11 | 0.58 | 1.15 |
| 66 | 2.50 | Br 58% | 1.20 | 1.27 | 0.82 | 1.10 |
| 67 | 2.51 | Br 72% | 1.61 | 1.27 | 0.76 | 1.21 |
| 68 | 2.53 | Br 49% | 0.62 | 0.75 | 0.63 | 0.67 |
| 69 | 2.60 | Br 65% | 1.44 | 1.33 | 1.15 | 1.31 |
| 70 | 2.61 | Br 48% | 2.15 | 1.75 | 1.72 | 1.88 |
| 71 | 2.62 | Br 56% | 1.26 | 1.21 | 1.22 | 1.23 |
| 72 | 2.65 | Br 47% | 0.59 | 0.96 | 0.90 | 0.82 |
| 73 | 2.68 | Br 43% | 1.19 | 1.23 | 0.77 | 1.06 |
| 74 | 2.71 | Br 41% | 0.47 | 0.98 | 0.74 | 0.73 |
| 75 | 2.72 | Br 53% | 1.17 | 1.60 | 1.47 | 1.41 |
| 76 | 2.74 | Br 74% | 0.74 | 1.11 | 1.49 | 1.11 |
| 77 | 2.78 | Br 49% | 1.00 | 0.81 | 0.71 | 0.84 |
| 78 | 2.82 | Br 41% | 1.51 | 1.15 | 1.31 | 1.32 |
| 79 | 2.89 | K 45% | 1.17 | 1.40 | 1.52 | 1.36 |
| 80 | 2.97 | K 62% | 1.33 | 1.69 | 1.53 | 1.52 |
| 81 | 2.98 | Br 54% | 1.33 | 1.69 | 1.53 | 1.52 |
| 82 | 3.02 | K 64% | 1.11 | 1.73 | 1.56 | 1.47 |
| 83 | 3.23 | K 68% | 0.72 | 0.92 | 1.23 | 0.96 |
| 84 | 3.25 | K 73% | 0.70 | 1.02 | 1.43 | 1.05 |
| 85 | 3.32 | K 72% | 0.91 | 1.24 | 1.92 | 1.36 |
| 86 | 3.33 | K 69% | 0.91 | 1.24 | 1.92 | 1.36 |
| 87 | 3.38 | Br 59% | 1.10 | 1.54 | 1.23 | 1.29 |
| 88 | 3.39 | Br 58% | 0.90 | 1.81 | 1.51 | 1.41 |
| 89 | 3.46 | K 60% | 0.86 | 1.38 | 1.90 | 1.38 |
| 90 | 3.50 | K 65% | 0.84 | 1.34 | 1.94 | 1.37 |
| 91 | 3.63 | K 68% | 0.78 | 1.38 | 1.94 | 1.37 |
| 92 | 3.65 | K 57% | 0.59 | 1.14 | 1.42 | 1.05 |
| 93 | 3.66 | K 52% | 0.98 | 1.40 | 1.80 | 1.39 |
| 94 | 3.75 | Br 56% | 1.07 | 1.05 | 1.77 | 1.30 |
| 95 | 3.82 | Br 81% | 0.71 | 0.69 | 0.81 | 0.74 |
| 96 | 3.83 | Br 68% | 0.81 | 0.83 | 1.38 | 1.00 |
| 97 | 3.89 | Br 83% | 0.39 | 1.04 | 1.33 | 0.92 |
| 98 | 3.93 | Br 84% | 0.47 | 0.71 | 1.28 | 0.82 |
| 99 | 3.95 | Br 87% | 0.60 | 0.58 | 1.11 | 0.76 |
| 100 | 3.98 | Br 85% | 0.52 | 0.57 | 1.06 | 0.72 |
| 101 | 4.00 | Br 91% | 0.76 | 0.45 | 0.83 | 0.68 |
| 102 | 4.05 | Br 83% | 0.70 | 0.82 | 0.97 | 0.83 |
| 103 | 4.07 | Br 90% | 0.65 | 0.75 | 1.02 | 0.81 |
| 104 | 4.07 | Br 82% | 0.65 | 0.75 | 1.02 | 0.81 |
| 105 | 4.10 | Br 90% | 0.55 | 0.72 | 0.88 | 0.72 |
| 106 | 4.11 | Br 86% | 0.60 | 0.93 | 0.97 | 0.83 |
| 107 | 4.14 | Br 89% | 0.95 | 0.75 | 0.88 | 0.86 |
| 108 | 4.18 | Br 82% | 0.38 | 0.94 | 1.26 | 0.86 |
| 109 | 4.21 | Br 72% | 0.89 | 0.93 | 1.10 | 0.97 |
| 110 | 4.22 | Br 90% | 0.95 | 1.04 | 0.90 | 0.96 |
| 111 | 4.24 | Br 84% | 1.02 | 1.16 | 1.28 | 1.15 |
| 112 | 4.36 | Br 55% | 0.71 | 1.35 | 1.48 | 1.18 |
| 113 | 4.72 | Br 87% | 0.58 | 0.48 | 0.38 | 0.48 |
| 114 | 4.73 | Br 87% | 0.47 | 0.39 | 0.53 | 0.46 |
| 115 | 4.76 | Br 90% | 0.52 | 0.59 | 0.48 | 0.53 |
| 116 | 4.83 | Br 86% | 0.42 | 0.82 | 0.75 | 0.66 |
| 117 | 4.89 | Br 69% | 0.83 | 0.26 | 0.45 | 0.51 |
| 118 | 4.90 | Br 69% | 0.86 | 0.34 | 0.47 | 0.56 |
| 119 | 4.92 | Br 68% | 1.04 | 0.37 | 0.41 | 0.61 |
| 120 | 4.99 | Br 72% | 1.11 | 0.40 | 0.44 | 0.65 |
| 121 | 5.00 | Br 78% | 0.73 | 0.38 | 0.37 | 0.49 |
| 122 | 5.04 | Br 82% | 0.85 | 0.33 | 0.31 | 0.50 |
| 123 | 5.05 | Br 83% | 0.85 | 0.33 | 0.31 | 0.50 |
| 124 | 5.14 | Br 95% | 0.67 | 0.33 | 0.36 | 0.46 |
| 125 | 5.18 | Br 73% | 0.96 | 0.23 | 0.47 | 0.55 |
| 126 | 5.20 | Br 72% | 0.98 | 0.15 | 0.46 | 0.53 |
| 127 | 5.26 | Br 76% | 1.07 | 0.23 | 0.25 | 0.52 |
| 128 | 5.28 | Br 75% | 1.02 | 0.33 | 0.30 | 0.55 |
| 129 | 5.37 | Br 67% | 0.32 | 0.42 | 0.57 | 0.44 |
| 130 | 5.42 | Br 68% | 0.40 | 0.38 | 0.63 | 0.47 |
| 131 | 5.43 | Br 63% | 0.46 | 0.40 | 0.60 | 0.49 |
| 132 | 5.43 | Br 67% | 0.46 | 0.40 | 0.60 | 0.49 |
| 133 | 5.48 | Br 63% | 0.54 | 0.58 | 0.67 | 0.59 |
| 134 | 5.52 | Br 55% | 0.49 | 0.13 | 0.55 | 0.39 |
| 135 | 5.56 | Br 62% | 0.44 | 0.09 | 0.45 | 0.33 |
| 136 | 5.62 | Br 63% | 0.39 | 0.33 | 0.62 | 0.45 |
| 137 | 5.64 | Br 62% | 0.40 | 0.27 | 0.61 | 0.43 |
| 138 | 5.79 | Br 67% | 0.37 | 0.19 | 0.59 | 0.38 |
| 139 | 5.80 | Br 67% | 0.37 | 0.19 | 0.59 | 0.38 |
| 140 | 5.86 | Br 68% | 0.40 | 0.19 | 0.47 | 0.36 |
| 141 | 5.95 | Br 65% | 0.29 | 0.14 | 0.47 | 0.30 |
| 142 | 6.11 | Br 54% | 0.56 | 0.08 | 0.56 | 0.40 |
| 143 | 6.13 | Br 54% | 0.54 | 0.19 | 0.55 | 0.43 |
| 144 | 6.27 | Br 56% | 0.41 | 0.26 | 0.50 | 0.39 |

Over the whole mesh, with the branches numbered by frequency at each wave vector:

| Branch | Range (THz) | Mean γ | Its standard deviation | Heat capacity at 300 K (k) | Mostly |
| --- | --- | --- | --- | --- | --- |
| 1 | 0.18i to 0.57 | 2.37 | 3.62 | 0.937 | Br 63% |
| 2 | 0.14 to 0.61 | 1.99 | 1.28 | 1.000 | Br 63% |
| 3 | 0.18 to 0.64 | 1.95 | 0.91 | 0.999 | Br 64% |
| 4 | 0.35 to 0.70 | 2.16 | 0.74 | 0.999 | Br 65% |
| 5 | 0.42 to 0.71 | 2.20 | 0.78 | 0.999 | Br 66% |
| 6 | 0.47 to 0.74 | 2.25 | 0.58 | 0.999 | Br 65% |
| 7 | 0.51 to 0.78 | 2.16 | 0.57 | 0.999 | Br 66% |
| 8 | 0.57 to 0.81 | 2.22 | 0.46 | 0.999 | Br 65% |
| 9 | 0.60 to 0.88 | 2.19 | 0.45 | 0.999 | Br 65% |
| 10 | 0.64 to 0.91 | 2.32 | 0.43 | 0.999 | Br 65% |
| 11 | 0.70 to 0.95 | 2.35 | 0.42 | 0.998 | Br 65% |
| 12 | 0.75 to 0.98 | 2.26 | 0.35 | 0.998 | Br 65% |
| 13 | 0.79 to 1.04 | 2.10 | 0.31 | 0.998 | Br 65% |
| 14 | 0.85 to 1.08 | 2.04 | 0.35 | 0.998 | Br 64% |
| 15 | 0.89 to 1.11 | 2.07 | 0.34 | 0.998 | Br 64% |
| 16 | 0.92 to 1.15 | 1.94 | 0.36 | 0.998 | Br 68% |
| 17 | 1.03 to 1.17 | 1.60 | 0.25 | 0.997 | Br 75% |
| 18 | 1.07 to 1.23 | 1.67 | 0.23 | 0.997 | Br 75% |
| 19 | 1.12 to 1.26 | 1.54 | 0.28 | 0.997 | Br 76% |
| 20 | 1.16 to 1.30 | 1.65 | 0.29 | 0.997 | Br 81% |
| 21 | 1.20 to 1.31 | 1.59 | 0.31 | 0.997 | Br 82% |
| 22 | 1.21 to 1.36 | 1.62 | 0.27 | 0.996 | Br 81% |
| 23 | 1.28 to 1.39 | 1.51 | 0.28 | 0.996 | Br 78% |
| 24 | 1.31 to 1.42 | 1.46 | 0.29 | 0.996 | Br 78% |
| 25 | 1.35 to 1.45 | 1.64 | 0.29 | 0.996 | Br 78% |
| 26 | 1.37 to 1.47 | 1.65 | 0.31 | 0.996 | Br 77% |
| 27 | 1.40 to 1.50 | 1.85 | 0.49 | 0.996 | Br 77% |
| 28 | 1.45 to 1.52 | 1.72 | 0.43 | 0.995 | Br 77% |
| 29 | 1.49 to 1.54 | 1.53 | 0.26 | 0.995 | Br 75% |
| 30 | 1.51 to 1.57 | 1.46 | 0.24 | 0.995 | Br 72% |
| 31 | 1.53 to 1.59 | 1.41 | 0.21 | 0.995 | Br 73% |
| 32 | 1.54 to 1.61 | 1.44 | 0.20 | 0.995 | Br 73% |
| 33 | 1.57 to 1.63 | 1.38 | 0.19 | 0.995 | Br 72% |
| 34 | 1.58 to 1.64 | 1.40 | 0.21 | 0.994 | Br 72% |
| 35 | 1.61 to 1.67 | 1.39 | 0.18 | 0.994 | Br 74% |
| 36 | 1.63 to 1.68 | 1.38 | 0.17 | 0.994 | Br 75% |
| 37 | 1.64 to 1.70 | 1.42 | 0.22 | 0.994 | Br 74% |
| 38 | 1.67 to 1.73 | 1.42 | 0.21 | 0.994 | Br 74% |
| 39 | 1.70 to 1.75 | 1.37 | 0.19 | 0.994 | Br 73% |
| 40 | 1.71 to 1.78 | 1.31 | 0.18 | 0.994 | Br 73% |
| 41 | 1.74 to 1.79 | 1.32 | 0.18 | 0.993 | Br 72% |
| 42 | 1.76 to 1.82 | 1.38 | 0.19 | 0.993 | Br 74% |
| 43 | 1.78 to 1.86 | 1.28 | 0.18 | 0.993 | Br 73% |
| 44 | 1.80 to 1.88 | 1.25 | 0.18 | 0.993 | Br 72% |
| 45 | 1.82 to 1.90 | 1.21 | 0.20 | 0.993 | Br 71% |
| 46 | 1.85 to 1.91 | 1.20 | 0.17 | 0.992 | Br 72% |
| 47 | 1.87 to 1.96 | 1.21 | 0.22 | 0.992 | Br 73% |
| 48 | 1.89 to 1.97 | 1.12 | 0.17 | 0.992 | Br 71% |
| 49 | 1.92 to 2.00 | 1.06 | 0.17 | 0.992 | Br 72% |
| 50 | 1.94 to 2.03 | 1.08 | 0.16 | 0.992 | Br 71% |
| 51 | 1.96 to 2.07 | 1.00 | 0.14 | 0.991 | Br 71% |
| 52 | 2.00 to 2.10 | 1.09 | 0.15 | 0.991 | Br 69% |
| 53 | 2.03 to 2.14 | 1.07 | 0.19 | 0.991 | Br 62% |
| 54 | 2.05 to 2.18 | 1.08 | 0.17 | 0.990 | Br 61% |
| 55 | 2.07 to 2.21 | 1.17 | 0.24 | 0.990 | Br 61% |
| 56 | 2.10 to 2.25 | 1.13 | 0.17 | 0.990 | Br 64% |
| 57 | 2.14 to 2.28 | 1.21 | 0.27 | 0.990 | Br 61% |
| 58 | 2.17 to 2.30 | 1.16 | 0.18 | 0.989 | Br 63% |
| 59 | 2.23 to 2.32 | 1.22 | 0.17 | 0.989 | Br 61% |
| 60 | 2.25 to 2.35 | 1.19 | 0.19 | 0.989 | Br 63% |
| 61 | 2.27 to 2.37 | 1.18 | 0.17 | 0.988 | Br 63% |
| 62 | 2.32 to 2.41 | 1.18 | 0.20 | 0.988 | Br 66% |
| 63 | 2.35 to 2.42 | 1.23 | 0.22 | 0.988 | Br 67% |
| 64 | 2.37 to 2.45 | 1.14 | 0.16 | 0.988 | Br 68% |
| 65 | 2.40 to 2.48 | 1.15 | 0.16 | 0.987 | Br 67% |
| 66 | 2.42 to 2.52 | 1.16 | 0.19 | 0.987 | Br 64% |
| 67 | 2.46 to 2.53 | 1.09 | 0.15 | 0.987 | Br 63% |
| 68 | 2.49 to 2.57 | 1.12 | 0.20 | 0.987 | Br 62% |
| 69 | 2.50 to 2.60 | 1.06 | 0.16 | 0.986 | Br 60% |
| 70 | 2.54 to 2.63 | 1.02 | 0.18 | 0.986 | Br 58% |
| 71 | 2.56 to 2.66 | 1.04 | 0.18 | 0.986 | Br 58% |
| 72 | 2.62 to 2.69 | 1.15 | 0.22 | 0.985 | Br 53% |
| 73 | 2.67 to 2.74 | 1.21 | 0.21 | 0.985 | Br 54% |
| 74 | 2.69 to 2.78 | 1.23 | 0.23 | 0.984 | Br 52% |
| 75 | 2.72 to 2.81 | 1.25 | 0.22 | 0.984 | Br 51% |
| 76 | 2.74 to 2.86 | 1.36 | 0.25 | 0.983 | Br 49% |
| 77 | 2.79 to 2.90 | 1.32 | 0.19 | 0.983 | Br 49% |
| 78 | 2.80 to 2.95 | 1.46 | 0.18 | 0.983 | Br 50% |
| 79 | 2.89 to 3.01 | 1.49 | 0.12 | 0.982 | K 50% |
| 80 | 2.92 to 3.05 | 1.38 | 0.19 | 0.981 | K 48% |
| 81 | 2.98 to 3.14 | 1.30 | 0.17 | 0.980 | K 64% |
| 82 | 3.02 to 3.18 | 1.26 | 0.15 | 0.980 | K 62% |
| 83 | 3.20 to 3.25 | 1.12 | 0.15 | 0.978 | K 67% |
| 84 | 3.23 to 3.28 | 1.23 | 0.25 | 0.978 | K 66% |
| 85 | 3.27 to 3.32 | 1.42 | 0.11 | 0.977 | K 65% |
| 86 | 3.29 to 3.37 | 1.41 | 0.16 | 0.977 | K 67% |
| 87 | 3.31 to 3.39 | 1.40 | 0.16 | 0.976 | K 58% |
| 88 | 3.35 to 3.42 | 1.45 | 0.17 | 0.976 | K 56% |
| 89 | 3.45 to 3.53 | 1.45 | 0.06 | 0.974 | K 62% |
| 90 | 3.49 to 3.57 | 1.48 | 0.10 | 0.974 | K 64% |
| 91 | 3.56 to 3.62 | 1.34 | 0.15 | 0.973 | K 56% |
| 92 | 3.60 to 3.66 | 1.38 | 0.09 | 0.972 | K 59% |
| 93 | 3.65 to 3.72 | 1.51 | 0.10 | 0.972 | K 56% |
| 94 | 3.70 to 3.76 | 1.47 | 0.10 | 0.971 | K 52% |
| 95 | 3.73 to 3.82 | 0.98 | 0.11 | 0.970 | Br 65% |
| 96 | 3.82 to 3.88 | 0.96 | 0.09 | 0.969 | Br 61% |
| 97 | 3.90 to 4.01 | 0.82 | 0.05 | 0.967 | Br 87% |
| 98 | 3.94 to 4.05 | 0.71 | 0.05 | 0.967 | Br 89% |
| 99 | 3.95 to 4.07 | 0.71 | 0.07 | 0.966 | Br 89% |
| 100 | 3.97 to 4.08 | 0.74 | 0.08 | 0.966 | Br 88% |
| 101 | 4.00 to 4.09 | 0.70 | 0.07 | 0.966 | Br 90% |
| 102 | 4.02 to 4.11 | 0.75 | 0.06 | 0.965 | Br 88% |
| 103 | 4.04 to 4.12 | 0.83 | 0.06 | 0.965 | Br 86% |
| 104 | 4.07 to 4.15 | 0.79 | 0.09 | 0.965 | Br 87% |
| 105 | 4.09 to 4.17 | 0.73 | 0.11 | 0.964 | Br 88% |
| 106 | 4.12 to 4.20 | 0.76 | 0.10 | 0.964 | Br 86% |
| 107 | 4.14 to 4.21 | 0.80 | 0.08 | 0.964 | Br 86% |
| 108 | 4.15 to 4.24 | 0.84 | 0.09 | 0.963 | Br 84% |
| 109 | 4.19 to 4.26 | 0.95 | 0.09 | 0.963 | Br 82% |
| 110 | 4.21 to 4.28 | 0.95 | 0.08 | 0.962 | Br 84% |
| 111 | 4.24 to 4.31 | 0.98 | 0.16 | 0.962 | Br 83% |
| 112 | 4.29 to 4.35 | 0.98 | 0.15 | 0.961 | Br 75% |
| 113 | 4.69 to 4.78 | 0.44 | 0.02 | 0.953 | Br 84% |
| 114 | 4.73 to 4.82 | 0.47 | 0.03 | 0.953 | Br 84% |
| 115 | 4.74 to 4.84 | 0.47 | 0.03 | 0.953 | Br 86% |
| 116 | 4.82 to 4.88 | 0.56 | 0.09 | 0.951 | Br 85% |
| 117 | 4.87 to 4.93 | 0.50 | 0.04 | 0.950 | Br 78% |
| 118 | 4.89 to 4.96 | 0.51 | 0.04 | 0.950 | Br 76% |
| 119 | 4.93 to 5.01 | 0.53 | 0.04 | 0.949 | Br 77% |
| 120 | 4.97 to 5.04 | 0.55 | 0.05 | 0.948 | Br 77% |
| 121 | 5.00 to 5.07 | 0.54 | 0.03 | 0.948 | Br 75% |
| 122 | 5.03 to 5.10 | 0.54 | 0.03 | 0.947 | Br 77% |
| 123 | 5.05 to 5.14 | 0.53 | 0.03 | 0.946 | Br 80% |
| 124 | 5.08 to 5.17 | 0.52 | 0.03 | 0.946 | Br 80% |
| 125 | 5.11 to 5.23 | 0.53 | 0.02 | 0.945 | Br 76% |
| 126 | 5.14 to 5.23 | 0.53 | 0.02 | 0.944 | Br 74% |
| 127 | 5.16 to 5.26 | 0.55 | 0.02 | 0.944 | Br 72% |
| 128 | 5.20 to 5.32 | 0.55 | 0.02 | 0.943 | Br 70% |
| 129 | 5.30 to 5.42 | 0.44 | 0.02 | 0.941 | Br 65% |
| 130 | 5.31 to 5.44 | 0.45 | 0.02 | 0.940 | Br 64% |
| 131 | 5.37 to 5.47 | 0.46 | 0.03 | 0.939 | Br 64% |
| 132 | 5.43 to 5.52 | 0.47 | 0.04 | 0.939 | Br 63% |
| 133 | 5.47 to 5.57 | 0.46 | 0.04 | 0.938 | Br 63% |
| 134 | 5.50 to 5.59 | 0.44 | 0.03 | 0.937 | Br 62% |
| 135 | 5.51 to 5.65 | 0.42 | 0.04 | 0.936 | Br 62% |
| 136 | 5.58 to 5.73 | 0.41 | 0.04 | 0.935 | Br 62% |
| 137 | 5.64 to 5.80 | 0.38 | 0.03 | 0.933 | Br 63% |
| 138 | 5.75 to 5.86 | 0.37 | 0.03 | 0.931 | Br 63% |
| 139 | 5.79 to 5.89 | 0.39 | 0.03 | 0.930 | Br 62% |
| 140 | 5.83 to 5.94 | 0.39 | 0.03 | 0.929 | Br 62% |
| 141 | 5.87 to 5.99 | 0.38 | 0.03 | 0.928 | Br 60% |
| 142 | 5.93 to 6.06 | 0.39 | 0.02 | 0.927 | Br 59% |
| 143 | 5.98 to 6.18 | 0.40 | 0.02 | 0.925 | Br 59% |
| 144 | 6.03 to 6.28 | 0.42 | 0.01 | 0.923 | Br 58% |

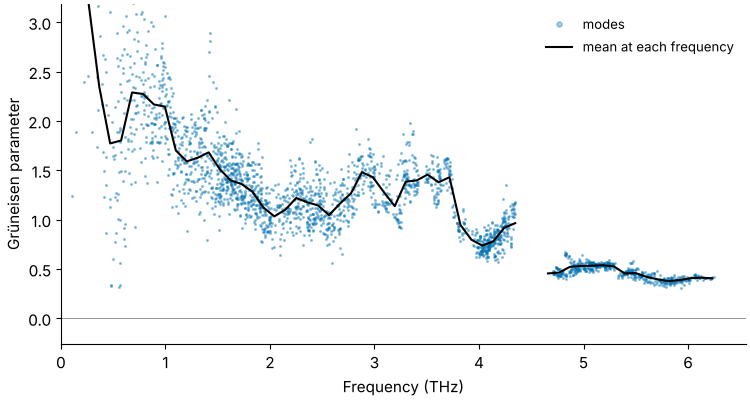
The volume Grüneisen parameters of 2,500 modes of S4 picked at random from the mesh, of which 14 lie outside the plot. A positive one softens as the crystal swells. Modes with a negative one hold 0.0% of the heat capacity at 300 K.

#### Expansion to first order

Warming at a fixed cell builds up a thermal pressure, positive in compression, whose slope with temperature is Σ c·γᵢ/V over the modes, where c is a mode's heat capacity. Letting the cell yield turns that into α = S·Σ c·γ/V. At 300 K, Cv = 2.9264 k per atom and V = 33.387 Å³ per atom, so Cv/V = 1.2101 MPa/K.

| Direction | γ, weighted by heat capacity | Thermal pressure's slope (MPa/K) | α (10⁻⁶/K) |
| --- | --- | --- | --- |
| xx | 1.459 | 1.765 | 47.24 |
| yy | 1.026 | 1.241 | 42.59 |
| zz | 1.043 | 1.262 | 25.03 |
| yz | 0.043 | 0.052 | −30.83 |
| xz | −0.106 | −0.128 | −17.16 |
| xy | −0.023 | −0.027 | 17.51 |

The first three add up to a volume coefficient of 114.9×10⁻⁶/K, and the shears are engineering strains. The tensor's principal values are 15.7, 37.6, 61.6×10⁻⁶/K. Zero-point motion alone swells the static cell by 0.63% in volume. The heat capacity at constant pressure adds T·V·α·C·α, which is 0.1219 k per atom at 300 K.

| T (K) | γ = αBV/Cv | α along a (10⁻⁶/K) | along b | along c | α volume | Volume over the static one (%) | Cp (J/(K mol of atoms)) |
| --- | --- | --- | --- | --- | --- | --- | --- |
| 30 | 1.596 | 28.56 | 20.65 | 7.08 | 55.44 | 0.704 | 8.243 |
| 40 | 1.465 | 33.72 | 27.07 | 9.69 | 69.59 | 0.767 | 11.290 |
| 50 | 1.376 | 37.06 | 31.87 | 11.92 | 79.98 | 0.842 | 13.836 |
| 75 | 1.252 | 41.70 | 38.89 | 15.84 | 95.60 | 1.064 | 18.248 |
| 100 | 1.194 | 43.94 | 42.19 | 18.05 | 103.38 | 1.313 | 20.751 |
| 125 | 1.165 | 45.17 | 43.92 | 19.33 | 107.63 | 1.578 | 22.232 |
| 150 | 1.148 | 45.90 | 44.93 | 20.11 | 110.16 | 1.850 | 23.173 |
| 200 | 1.130 | 46.68 | 45.97 | 20.96 | 112.84 | 2.408 | 24.276 |
| 250 | 1.121 | 47.05 | 46.47 | 21.38 | 114.14 | 2.976 | 24.911 |
| 300 | 1.117 | 47.27 | 46.75 | 21.62 | 114.87 | 3.549 | 25.344 |
| 350 | 1.114 | 47.40 | 46.92 | 21.76 | 115.31 | 4.124 | 25.679 |
| 400 | 1.112 | 47.48 | 47.03 | 21.86 | 115.61 | 4.702 | 25.958 |
| 450 | 1.111 | 47.54 | 47.11 | 21.92 | 115.81 | 5.280 | 26.205 |

Under 30 K the mesh is too coarse for the few modes that count. By 500 K the strain from warming has passed 1.7% in the mean or 3% in one direction, and a theory of first order gives no value.

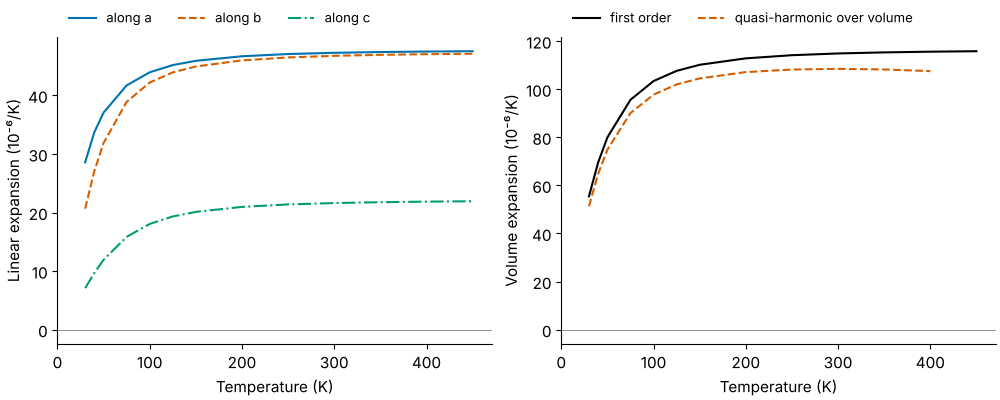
The coefficients of thermal expansion of S4, along the conventional cell's axes to first order (left) and of its volume (right). The first-order curves end before the strain from warming passes 1.7% in the mean or 3% in one direction. The quasi-harmonic curve ends where its least free energy leaves the volumes in the fit, or at 1,000 K.

#### The quasi-harmonic approximation over volume

At each of these volumes the cell's shape and the atoms were relaxed in the static potential, and the phonons were calculated again. Energies are in meV per atom, the static one being measured from the static minimum.

| Change (%) | Volume (Å³/atom) | Static energy | Static pressure (GPa) | Lowest mode (THz) | Mean (THz) | Phonons' free energy at 0 K | 300 K | 600 K | 900 K | In the fit |
| --- | --- | --- | --- | --- | --- | --- | --- | --- | --- | --- |
| −3.5 | 32.219 | 1.71 | 0.499 | 0.14i | 3.103 | 19.25 | −66.41 | −241.80 | −457.44 | yes |
| −2.0 | 32.720 | 0.53 | 0.263 | 0.16i | 3.060 | 18.98 | −67.80 | −244.55 | −461.55 | yes |
| −1.0 | 33.054 | 0.13 | 0.124 | 0.17i | 3.033 | 18.81 | −68.68 | −246.28 | −464.14 | yes |
| 0.0 | 33.387 | 0.00 | 0.000 | 0.18i | 3.007 | 18.65 | −69.54 | −247.98 | −466.66 | yes |
| 1.0 | 33.721 | 0.12 | −0.111 | 0.19i | 2.984 | 18.51 | −70.30 | −249.46 | −468.88 | yes |
| 2.0 | 34.055 | 0.46 | −0.211 | 0.21i | 2.962 | 18.37 | −71.04 | −250.92 | −471.04 | yes |
| 3.5 | 34.556 | 1.32 | −0.340 | 0.23i | 2.934 | 18.20 | −72.05 | −252.91 | −474.00 | yes |
| 5.0 | 35.057 | 2.56 | −0.447 | 0.25i | 2.906 | 18.03 | −73.19 | −255.17 | −477.39 | yes |
| 7.0 | 35.725 | 4.67 | −0.557 | 0.28i | 2.873 | 17.82 | −74.55 | −257.80 | −481.28 | no |
| 9.5 | 36.559 | 7.84 | −0.654 | 0.30i | 2.843 | 17.64 | −75.87 | −260.38 | −485.10 | no |

Modes that are imaginary or under 0.1 THz are left out of the sums, and take their entropy with them. So the fit uses the longest run of volumes round the static one in which a real lowest mode keeps a third of its frequency, the share that is left out changes by under 0.05%, the cell relaxed, and the results lie on smooth curves.

The static energy is fitted by a third-order Birch–Murnaghan curve, which gives the calculated pressures within 0.01 GPa, and the phonons' free energy by a parabola, which misses it at 300 K by at most 0.086 meV per atom. Their sum F is least at the equilibrium volume. There B = V·∂²F/∂V², α = (∂s/∂V)/B with s the entropy, and Cp = Cv + T·V·B·α².

| T (K) | Volume (Å³/atom) | B (GPa) | α volume (10⁻⁶/K) | The same to first order | Cp (J/(K mol of atoms)) |
| --- | --- | --- | --- | --- | --- |
| 0 | 33.5918 | 11.6 | 0.0 | 0.0 | 0.000 |
| 50 | 33.6585 | 11.4 | 74.9 | 80.0 | 13.890 |
| 75 | 33.7287 | 11.2 | 90.1 | 95.6 | 18.275 |
| 100 | 33.8082 | 11.1 | 97.7 | 103.4 | 20.747 |
| 125 | 33.8926 | 10.9 | 102.0 | 107.6 | 22.197 |
| 150 | 33.9806 | 10.7 | 104.5 | 110.2 | 23.106 |
| 200 | 34.1608 | 10.4 | 107.1 | 112.8 | 24.145 |
| 250 | 34.3452 | 10.2 | 108.2 | 114.1 | 24.712 |
| 300 | 34.5318 | 9.9 | 108.5 | 114.9 | 25.073 |
| 350 | 34.7198 | 9.7 | 108.2 | 115.3 | 25.326 |
| 400 | 34.9071 | 9.5 | 107.5 | 115.6 | 25.516 |

By 450 K the least free energy has left the volumes in the fit, and no value is given.

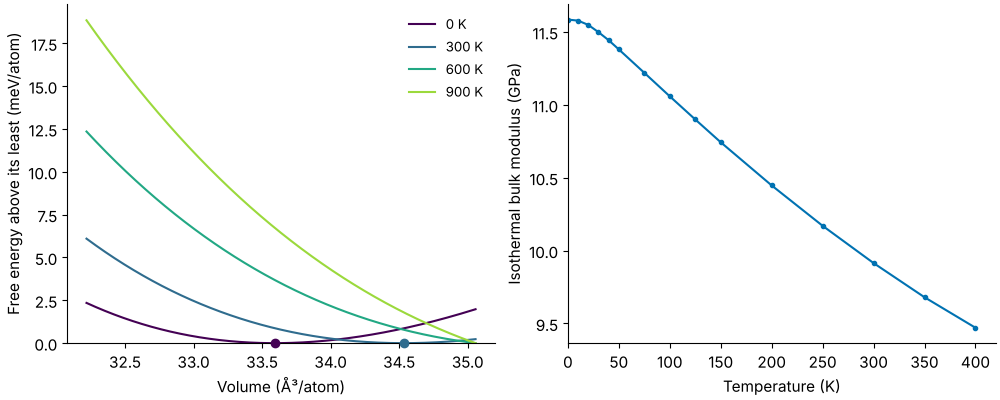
The fitted quasi-harmonic free energy of S4 against volume, each curve measured from its own lowest value, with a dot on each minimum that lies inside the range (left). The bulk modulus is the curvature at the minimum (right).

#### Error bars

The first-order calculation was repeated with a supercell of 144 atoms, a mesh of 10×4×4 and strains of ±1.0%. Its lowest mode is 0.26i THz. At 300 K the two runs give the following.

| Run | α along a (10⁻⁶/K) | along b | along c | α volume | γ = αBV/Cv | Static B (GPa) | Cp (J/(K mol of atoms)) | Entropy (J/(K mol of atoms)) |
| --- | --- | --- | --- | --- | --- | --- | --- | --- |
| Main | 47.27 | 46.75 | 21.62 | 114.87 | 1.12 | 11.76 | 25.34 | 47.91 |
| Repeated | 48.54 | 48.38 | 17.76 | 114.42 | 1.12 | 11.79 | 25.32 | 47.85 |

The fit over volume was repeated without an outer volume.

| Fit | B (GPa) | α volume (10⁻⁶/K) |
| --- | --- | --- |
| All volumes | 9.91 | 108.47 |
| Without the smallest | 9.66 | 112.70 |
| Without the largest | 10.75 | 93.21 |

The potential was tested against r²SCAN+rVV10 in a cell of 48 atoms of S4, at rest and with every atom moved at random by about 0.06 Å along each axis, one way and then the opposite way. The part of the forces that changes sign is harmonic, and the part that keeps its sign is anharmonic.

| Part | DFT's rms force (eV/Å) | The potential's over DFT's, by least squares | Rms miss |
| --- | --- | --- | --- |
| Harmonic | 0.3811 | 1.00 | 2% |
| Anharmonic | 0.0929 | 1.00 | 2% |

Scaling each set of constants to match DFT gives a further row. The expansion goes as the cubic constants over the square of the harmonic ones, γ as their plain ratio, B as the harmonic ones, and the entropy as −1.5R times their logarithm.

| Value | Source | Arithmetic | Change |
| --- | --- | --- | --- |
| Volume expansion, first order (10⁻⁶/K) | supercell, mesh and strain | 114.42 − 114.87 | −0.45 |
| Volume expansion, first order (10⁻⁶/K) | the two theories | 108.47 − 114.87 | −6.40 |
| Volume expansion, first order (10⁻⁶/K) | the potential against DFT | 114.87 × (1.00²/1.00 − 1) | 0.00 |
| Volume expansion, quasi-harmonic over volume (10⁻⁶/K) | the two theories | 114.87 − 108.47 | 6.40 |
| Volume expansion, quasi-harmonic over volume (10⁻⁶/K) | the fit's range | 93.21 − 108.47 | −15.26 |
| Volume expansion, quasi-harmonic over volume (10⁻⁶/K) | the potential against DFT | 108.47 × (1.00²/1.00 − 1) | 0.00 |
| Grüneisen parameter, αBV/Cv | supercell, mesh and strain | 1.12 − 1.12 | 0.00 |
| Grüneisen parameter, αBV/Cv | the two theories | −6.40 × 0.0097, which is BV/Cv in 10⁶ K | −0.06 |
| Grüneisen parameter, αBV/Cv | the potential against DFT | 1.12 × (1.00/1.00 − 1) | 0.00 |
| Cp (J/(K mol of atoms)) | supercell, mesh and strain | 25.32 − 25.34 | −0.02 |
| Cp (J/(K mol of atoms)) | the expansion's bar | 2 × 6.42/114.87 × 1.01, which is Cp − Cv | 0.11 |
| Vibrational entropy (J/(K mol of atoms)) | supercell, mesh and strain | 47.85 − 47.91 | −0.06 |
| Vibrational entropy (J/(K mol of atoms)) | the potential against DFT | 1.5R × ln 1.00 | 0.00 |
| Static bulk modulus (GPa) | supercell, mesh and strain | 11.79 − 11.76 | 0.03 |
| Static bulk modulus (GPa) | the potential against DFT | 11.76 × (1/1.00 − 1) | 0.00 |
| Bulk modulus, quasi-harmonic over volume (GPa) | the fit's range | 10.75 − 9.91 | 0.84 |
| Bulk modulus, quasi-harmonic over volume (GPa) | the potential against DFT | 9.91 × (1/1.00 − 1) | 0.00 |

A value's bar is the root of the sum of the squares of its changes, and at least one in the last place that is printed.

### The polymorph's values

| At 300 K | Value | Error bar | The bar covers |
| --- | --- | --- | --- |
| Volume expansion, first order (10⁻⁶/K) | 114.9 | ±6.4 | supercell, mesh and strain; the two theories; the potential against DFT |
| Volume expansion, quasi-harmonic over volume (10⁻⁶/K) | 108.5 | ±16.5 | the two theories; the fit's range; the potential against DFT |
| Grüneisen parameter, αBV/Cv | 1.12 | ±0.06 | supercell, mesh and strain; the two theories; the potential against DFT |
| Cp (J/(K mol of atoms)) | 25.34 | ±0.11 | supercell, mesh and strain; the expansion's bar |
| Vibrational entropy (J/(K mol of atoms)) | 47.91 | ±0.06 | supercell, mesh and strain; the potential against DFT |
| Static bulk modulus (GPa) | 11.8 | ±0.1 | supercell, mesh and strain; the potential against DFT |
| Bulk modulus, quasi-harmonic over volume (GPa) | 9.9 | ±0.8 | the fit's range; the potential against DFT |
| Cp (J/(g K)) | 0.285 | ±0.001 | supercell, mesh and strain; the expansion's bar |
| Debye temperature of the hot limit, from the mean square frequency (K) | 211 | not calculated | nothing |

The linear expansion of S4 at 300 K, to first order and in 10⁻⁶/K, is:

| Run | Along a | Along b | Along c | Least principal value | Middle | Greatest |
| --- | --- | --- | --- | --- | --- | --- |
| Main | 47.3 | 46.8 | 21.6 | 15.7 | 37.6 | 61.6 |
| Repeated with other settings | 48.5 | 48.4 | 17.8 | 15.6 | 42.6 | 56.2 |

As a test, six supercells were drawn from the harmonic phonons' own distribution of displacements, with zero-point motion. This is the rms force that the harmonic constants miss in them, as a share of the whole, at the first of 100, 300 and 600 K where it passes 40%. A large share need not shift an element's mean frequency much.

| T (K) | All atoms of S4 | K | Br | Lu |
| --- | --- | --- | --- | --- |
| 300 | 35% | 55% | 34% | 29% |
| 600 | 52% | 74% | 51% | 36% |

No bar covers anharmonicity beyond the quasi-harmonic level or the functional's error. The test against DFT enters only as overall ratios of the forces in a fixed cell, and strains nothing, so the potential's error can be far over these bars, most of all in the bulk modulus. With the force constants interpolated between the supercell's own wave vectors, S4 has imaginary modes down to 0.19i THz, which are left out of any sum that meets them. At q = (0, −2/7, 1/7) in the conventional cell's reciprocal axes, interpolation gives 0.19i THz, and a supercell that holds that wave vector gives 0.19 THz. So that mode is an artefact of the interpolation. In S4 52% of the rms force at 600 K isn't harmonic, so its values at that temperature and above are rough. For K in S4 55% of the rms force isn't harmonic at 300 K, so that element's motion is rough from there. No separate long-range electric term is added to the phonons, so the splitting of longitudinal from transverse optical modes is missing at Γ and rough near it. Values above room temperature assume that the phase survives.

The route over volume fits a parabola to the phonons' free energy and entropy. On the same volumes, other polynomials give:

| T (K) | Fit | Volume expansion (10⁻⁶/K) | Bulk modulus (GPa) |
| --- | --- | --- | --- |
| 300 | Parabola, as above | 108.5 | 9.9 |
| 300 | Cubic | 134.7 | 8.2 |
| 300 | Quartic | 165.7 | 6.5 |

So these quasi-harmonic values hang on the fit's order, which no bar covers. The higher orders also follow the noise more, so they don't replace the parabola's.

## Thermal conductivity of the lattice of polymorph S4

The phonons here are calculated in the learned interatomic potential that was used for the structure search.

Phonons carry heat in two ways. Each mode travels as a particle until it is scattered, which gives κ = Σ c·v·v·τ/V from its heat capacity c, group velocity v and lifetime τ. Where branches lie closer together than their widths, heat also passes between them like a wave. That second part, the coherence, comes from the terms of the Green–Kubo formula that join two different branches at one wave vector, each weighted by a Lorentzian of their difference in frequency with the sum of their widths. It is negligible in simple crystals, but its share grows with temperature, and it can dominate in large or soft cells. Both need the modes' widths, and so the cubic part of the energy.

### Polymorph S4

The structure (48 atoms in the primitive cell) is at rest in the potential, and its harmonic constants come from a supercell of 240 atoms.

#### How anharmonic it is

Six supercells were drawn at each temperature from the harmonic phonons' own distribution of displacements, with zero-point motion and without modes under 0.3 THz. The measure is the rms of the force that the harmonic constants miss, over the rms of the whole force. Perturbation theory is taken here to be rough where that passes 0.4.

| T (K) | All atoms | K | Br | Lu |
| --- | --- | --- | --- | --- |
| 100 | 0.180 | 0.288 | 0.181 | 0.157 |
| 300 | 0.349 | 0.553 | 0.343 | 0.293 |
| 600 | 0.518 | 0.738 | 0.511 | 0.361 |

#### Third-order force constants

Each atom of the primitive cell was moved by ±0.03 Å along each axis, together with each atom within 6.95 Å of it, in a supercell of 144 atoms. That took 76,896 supercells. From the force F on a third atom, Φ = −[F(+,+) − F(+,−) − F(−,+) + F(−,−)]/(4h²), where h is the step. The constants were kept for the 46,044 ordered sets of three atoms, the first in the primitive cell, that all lie within that range of one another. They should not depend on the order of the three, and averaging over the orders changed them by 1.30%. They should also sum to zero over any one atom, since moving the whole crystal costs nothing. The cut-off breaks that rule slightly, and restoring it changed them by 0.73%.

#### Widths

A mode decays into two others, or merges with one, at a rate given by the golden rule, and its width is that rate over 2π. The sum runs over a mesh of 96 wave vectors, of which 50 are distinct, with tetrahedra for the conservation of energy. Natural isotopes add a width that doesn't depend on temperature. Widths here are full widths in THz, and a lifetime is τ = 1/(2π × width). These are the optical modes at Γ. The rule fails for a mode that is wider than its frequency, and overstates the isotopes' width in a flat branch. No separate long-range electric term is added to the phonons, so the splitting of longitudinal from transverse optical modes is missing at Γ and rough near it.

| Mode | THz | Width at 100 K | 300 K | 600 K | From isotopes | Lifetime at 300 K (ps) |
| --- | --- | --- | --- | --- | --- | --- |
| 4 | 0.48 | 0.0169 | 0.0532 | 0.1070 | 0.0000 | 2.99 |
| 5 | 0.53 | 0.0282 | 0.0880 | 0.1766 | 0.0000 | 1.81 |
| 6 | 0.55 | 0.0111 | 0.0350 | 0.0703 | 0.0000 | 4.55 |
| 7 | 0.57 | 0.0170 | 0.0536 | 0.1077 | 0.0000 | 2.97 |
| 8 | 0.59 | 0.0161 | 0.0506 | 0.1017 | 0.0000 | 3.15 |
| 9 | 0.60 | 0.0114 | 0.0364 | 0.0731 | 0.0000 | 4.38 |
| 10 | 0.73 | 0.0184 | 0.0588 | 0.1183 | 0.0000 | 2.71 |
| 11 | 0.80 | 0.0177 | 0.0561 | 0.1129 | 0.0000 | 2.83 |
| 12 | 0.81 | 0.0173 | 0.0553 | 0.1112 | 0.0000 | 2.88 |
| 13 | 0.87 | 0.0221 | 0.0699 | 0.1405 | 0.0001 | 2.28 |
| 14 | 0.94 | 0.0226 | 0.0707 | 0.1420 | 0.0000 | 2.25 |
| 15 | 0.98 | 0.0347 | 0.1099 | 0.2210 | 0.0000 | 1.45 |
| 16 | 1.01 | 0.0280 | 0.0872 | 0.1751 | 0.0000 | 1.82 |
| 17 | 1.09 | 0.0337 | 0.1051 | 0.2109 | 0.0001 | 1.51 |
| 18 | 1.09 | 0.0329 | 0.1030 | 0.2069 | 0.0001 | 1.54 |
| 19 | 1.14 | 0.0368 | 0.1146 | 0.2301 | 0.0001 | 1.39 |
| 20 | 1.19 | 0.0317 | 0.0995 | 0.1998 | 0.0002 | 1.60 |
| 21 | 1.21 | 0.0186 | 0.0585 | 0.1175 | 0.0001 | 2.72 |
| 22 | 1.24 | 0.0285 | 0.0895 | 0.1798 | 0.0002 | 1.78 |
| 23 | 1.31 | 0.0384 | 0.1195 | 0.2399 | 0.0003 | 1.33 |
| 24 | 1.33 | 0.0438 | 0.1362 | 0.2733 | 0.0003 | 1.17 |
| 25 | 1.38 | 0.0551 | 0.1735 | 0.3487 | 0.0002 | 0.916 |
| 26 | 1.39 | 0.0394 | 0.1238 | 0.2489 | 0.0003 | 1.28 |
| 27 | 1.42 | 0.0455 | 0.1425 | 0.2861 | 0.0004 | 1.11 |
| 28 | 1.52 | 0.0516 | 0.1593 | 0.3196 | 0.0004 | 0.997 |
| 29 | 1.54 | 0.0349 | 0.1100 | 0.2212 | 0.0004 | 1.44 |
| 30 | 1.57 | 0.0388 | 0.1214 | 0.2439 | 0.0003 | 1.31 |
| 31 | 1.58 | 0.0411 | 0.1292 | 0.2597 | 0.0003 | 1.23 |
| 32 | 1.60 | 0.0269 | 0.0841 | 0.1690 | 0.0003 | 1.88 |
| 33 | 1.61 | 0.0205 | 0.0654 | 0.1315 | 0.0004 | 2.42 |
| 34 | 1.64 | 0.0289 | 0.0909 | 0.1827 | 0.0003 | 1.75 |
| 35 | 1.65 | 0.0261 | 0.0829 | 0.1667 | 0.0004 | 1.91 |
| 36 | 1.67 | 0.0416 | 0.1316 | 0.2647 | 0.0003 | 1.21 |
| 37 | 1.68 | 0.0312 | 0.0995 | 0.2003 | 0.0004 | 1.59 |
| 38 | 1.72 | 0.0358 | 0.1121 | 0.2252 | 0.0006 | 1.41 |
| 39 | 1.72 | 0.0261 | 0.0826 | 0.1662 | 0.0003 | 1.92 |
| 40 | 1.75 | 0.0354 | 0.1105 | 0.2218 | 0.0005 | 1.43 |
| 41 | 1.78 | 0.0397 | 0.1245 | 0.2502 | 0.0005 | 1.27 |
| 42 | 1.81 | 0.0486 | 0.1510 | 0.3031 | 0.0004 | 1.05 |
| 43 | 1.82 | 0.0374 | 0.1181 | 0.2375 | 0.0003 | 1.34 |
| 44 | 1.83 | 0.0354 | 0.1107 | 0.2224 | 0.0003 | 1.43 |
| 45 | 1.86 | 0.0503 | 0.1565 | 0.3142 | 0.0003 | 1.02 |
| 46 | 1.90 | 0.0338 | 0.1058 | 0.2126 | 0.0007 | 1.49 |
| 47 | 1.96 | 0.0516 | 0.1599 | 0.3208 | 0.0004 | 0.993 |
| 48 | 1.97 | 0.0373 | 0.1167 | 0.2344 | 0.0006 | 1.36 |
| 49 | 1.99 | 0.0390 | 0.1213 | 0.2436 | 0.0007 | 1.30 |
| 50 | 2.03 | 0.0525 | 0.1615 | 0.3238 | 0.0002 | 0.984 |
| 51 | 2.07 | 0.0604 | 0.1857 | 0.3723 | 0.0003 | 0.856 |
| 52 | 2.08 | 0.0472 | 0.1458 | 0.2924 | 0.0003 | 1.09 |
| 53 | 2.10 | 0.0528 | 0.1620 | 0.3248 | 0.0002 | 0.981 |
| 54 | 2.15 | 0.0377 | 0.1158 | 0.2322 | 0.0010 | 1.36 |
| 55 | 2.17 | 0.0695 | 0.2130 | 0.4270 | 0.0004 | 0.746 |
| 56 | 2.18 | 0.0483 | 0.1491 | 0.2991 | 0.0003 | 1.07 |
| 57 | 2.21 | 0.0632 | 0.1945 | 0.3899 | 0.0004 | 0.817 |
| 58 | 2.23 | 0.0636 | 0.1945 | 0.3897 | 0.0004 | 0.817 |
| 59 | 2.30 | 0.0820 | 0.2506 | 0.5021 | 0.0007 | 0.633 |
| 60 | 2.32 | 0.0770 | 0.2349 | 0.4707 | 0.0006 | 0.676 |
| 61 | 2.32 | 0.0685 | 0.2091 | 0.4190 | 0.0005 | 0.759 |
| 62 | 2.37 | 0.1170 | 0.3561 | 0.7134 | 0.0007 | 0.446 |
| 63 | 2.42 | 0.0855 | 0.2622 | 0.5255 | 0.0006 | 0.606 |
| 64 | 2.42 | 0.0428 | 0.1316 | 0.2638 | 0.0010 | 1.20 |
| 65 | 2.46 | 0.0677 | 0.2062 | 0.4131 | 0.0007 | 0.769 |
| 66 | 2.50 | 0.0687 | 0.2093 | 0.4194 | 0.0006 | 0.758 |
| 67 | 2.51 | 0.0707 | 0.2152 | 0.4312 | 0.0009 | 0.736 |
| 68 | 2.53 | 0.0394 | 0.1197 | 0.2398 | 0.0004 | 1.32 |
| 69 | 2.60 | 0.0905 | 0.2745 | 0.5497 | 0.0005 | 0.579 |
| 70 | 2.61 | 0.1292 | 0.3932 | 0.7877 | 0.0009 | 0.404 |
| 71 | 2.62 | 0.0726 | 0.2214 | 0.4437 | 0.0004 | 0.718 |
| 72 | 2.65 | 0.0586 | 0.1778 | 0.3560 | 0.0005 | 0.893 |
| 73 | 2.68 | 0.0927 | 0.2819 | 0.5647 | 0.0008 | 0.563 |
| 74 | 2.71 | 0.0591 | 0.1788 | 0.3579 | 0.0005 | 0.888 |
| 75 | 2.72 | 0.0844 | 0.2560 | 0.5126 | 0.0010 | 0.619 |
| 76 | 2.74 | 0.0582 | 0.1772 | 0.3550 | 0.0008 | 0.894 |
| 77 | 2.78 | 0.0729 | 0.2201 | 0.4404 | 0.0008 | 0.720 |
| 78 | 2.82 | 0.0961 | 0.2893 | 0.5789 | 0.0014 | 0.548 |
| 79 | 2.89 | 0.0899 | 0.2715 | 0.5435 | 0.0005 | 0.585 |
| 80 | 2.97 | 0.1110 | 0.3337 | 0.6677 | 0.0014 | 0.475 |
| 81 | 2.98 | 0.0818 | 0.2456 | 0.4914 | 0.0022 | 0.642 |
| 82 | 3.02 | 0.1129 | 0.3378 | 0.6756 | 0.0019 | 0.469 |
| 83 | 3.23 | 0.1341 | 0.3976 | 0.7945 | 0.0065 | 0.394 |
| 84 | 3.25 | 0.1248 | 0.3692 | 0.7374 | 0.0139 | 0.416 |
| 85 | 3.32 | 0.1296 | 0.3854 | 0.7703 | 0.0081 | 0.404 |
| 86 | 3.33 | 0.1155 | 0.3438 | 0.6871 | 0.0095 | 0.451 |
| 87 | 3.38 | 0.0911 | 0.2702 | 0.5399 | 0.0026 | 0.583 |
| 88 | 3.39 | 0.1053 | 0.3122 | 0.6238 | 0.0010 | 0.508 |
| 89 | 3.46 | 0.1123 | 0.3341 | 0.6678 | 0.0007 | 0.475 |
| 90 | 3.50 | 0.1086 | 0.3226 | 0.6446 | 0.0058 | 0.485 |
| 91 | 3.63 | 0.1213 | 0.3575 | 0.7139 | 0.0091 | 0.434 |
| 92 | 3.65 | 0.1002 | 0.2949 | 0.5888 | 0.0005 | 0.539 |
| 93 | 3.66 | 0.0861 | 0.2538 | 0.5068 | 0.0018 | 0.623 |
| 94 | 3.75 | 0.0865 | 0.2541 | 0.5074 | 0.0028 | 0.619 |
| 95 | 3.82 | 0.0783 | 0.2368 | 0.4741 | 0.0000 | 0.672 |
| 96 | 3.83 | 0.0954 | 0.2819 | 0.5631 | 0.0012 | 0.562 |
| 97 | 3.89 | 0.0700 | 0.2086 | 0.4171 | 0.0001 | 0.763 |
| 98 | 3.93 | 0.0611 | 0.1838 | 0.3679 | 0.0002 | 0.865 |
| 99 | 3.95 | 0.0626 | 0.1887 | 0.3777 | 0.0048 | 0.822 |
| 100 | 3.98 | 0.0643 | 0.1923 | 0.3846 | 0.0068 | 0.800 |
| 101 | 4.00 | 0.0706 | 0.2104 | 0.4207 | 0.0026 | 0.747 |
| 102 | 4.05 | 0.0740 | 0.2191 | 0.4378 | 0.0080 | 0.701 |
| 103 | 4.07 | 0.0636 | 0.1895 | 0.3789 | 0.0090 | 0.802 |
| 104 | 4.07 | 0.0643 | 0.1899 | 0.3793 | 0.0045 | 0.819 |
| 105 | 4.10 | 0.0714 | 0.2121 | 0.4239 | 0.0063 | 0.729 |
| 106 | 4.11 | 0.0651 | 0.1926 | 0.3849 | 0.0052 | 0.804 |
| 107 | 4.14 | 0.0560 | 0.1666 | 0.3330 | 0.0031 | 0.938 |
| 108 | 4.18 | 0.0860 | 0.2533 | 0.5058 | 0.0071 | 0.611 |
| 109 | 4.21 | 0.0918 | 0.2674 | 0.5334 | 0.0061 | 0.582 |
| 110 | 4.22 | 0.0686 | 0.2017 | 0.4027 | 0.0054 | 0.768 |
| 111 | 4.24 | 0.0604 | 0.1780 | 0.3554 | 0.0063 | 0.864 |
| 112 | 4.36 | 0.1290 | 0.3706 | 0.7380 | 0.0000 | 0.429 |
| 113 | 4.72 | 0.0485 | 0.1385 | 0.2756 | 0.0074 | 1.09 |
| 114 | 4.73 | 0.0577 | 0.1642 | 0.3266 | 0.0039 | 0.947 |
| 115 | 4.76 | 0.0455 | 0.1298 | 0.2584 | 0.0114 | 1.13 |
| 116 | 4.83 | 0.0906 | 0.2577 | 0.5126 | 0.0181 | 0.577 |
| 117 | 4.89 | 0.0305 | 0.0885 | 0.1764 | 0.0025 | 1.75 |
| 118 | 4.90 | 0.0297 | 0.0860 | 0.1715 | 0.0037 | 1.77 |
| 119 | 4.92 | 0.0288 | 0.0832 | 0.1658 | 0.0013 | 1.88 |
| 120 | 4.99 | 0.0224 | 0.0648 | 0.1293 | 0.0033 | 2.34 |
| 121 | 5.00 | 0.0331 | 0.0946 | 0.1883 | 0.0035 | 1.62 |
| 122 | 5.04 | 0.0370 | 0.1047 | 0.2083 | 0.0053 | 1.45 |
| 123 | 5.05 | 0.0324 | 0.0920 | 0.1829 | 0.0046 | 1.65 |
| 124 | 5.14 | 0.0456 | 0.1273 | 0.2529 | 0.0020 | 1.23 |
| 125 | 5.18 | 0.0323 | 0.0921 | 0.1833 | 0.0046 | 1.65 |
| 126 | 5.20 | 0.0372 | 0.1065 | 0.2121 | 0.0070 | 1.40 |
| 127 | 5.26 | 0.0327 | 0.0918 | 0.1823 | 0.0029 | 1.68 |
| 128 | 5.28 | 0.0318 | 0.0896 | 0.1782 | 0.0032 | 1.71 |
| 129 | 5.37 | 0.0303 | 0.0850 | 0.1689 | 0.0032 | 1.80 |
| 130 | 5.42 | 0.0348 | 0.0970 | 0.1926 | 0.0069 | 1.53 |
| 131 | 5.43 | 0.0451 | 0.1254 | 0.2488 | 0.0032 | 1.24 |
| 132 | 5.43 | 0.0304 | 0.0852 | 0.1692 | 0.0057 | 1.75 |
| 133 | 5.48 | 0.0396 | 0.1100 | 0.2182 | 0.0030 | 1.41 |
| 134 | 5.52 | 0.0337 | 0.0941 | 0.1868 | 0.0040 | 1.62 |
| 135 | 5.56 | 0.0313 | 0.0867 | 0.1721 | 0.0028 | 1.78 |
| 136 | 5.62 | 0.0316 | 0.0877 | 0.1740 | 0.0023 | 1.77 |
| 137 | 5.64 | 0.0369 | 0.1026 | 0.2035 | 0.0019 | 1.52 |
| 138 | 5.79 | 0.0409 | 0.1122 | 0.2223 | 0.0034 | 1.38 |
| 139 | 5.80 | 0.0335 | 0.0918 | 0.1818 | 0.0038 | 1.66 |
| 140 | 5.86 | 0.0350 | 0.0961 | 0.1903 | 0.0033 | 1.60 |
| 141 | 5.95 | 0.0391 | 0.1060 | 0.2099 | 0.0037 | 1.45 |
| 142 | 6.11 | 0.0415 | 0.1125 | 0.2227 | 0.0011 | 1.40 |
| 143 | 6.13 | 0.0449 | 0.1211 | 0.2395 | 0.0012 | 1.30 |
| 144 | 6.27 | 0.0412 | 0.1109 | 0.2194 | 0.0001 | 1.43 |

Over the whole mesh at 300 K, with the branches numbered by frequency and the means weighted by heat capacity:

| Branch | Mean THz | Heat capacity (kJ/(m³ K)) | Mean speed (km/s) | Mean width (THz) | Particle conductivity (mW/(m K)) |
| --- | --- | --- | --- | --- | --- |
| 1 | 0.40 | 8.1 | 0.830 | 0.0465 | 19.0 |
| 2 | 0.46 | 8.5 | 0.642 | 0.0458 | 14.4 |
| 3 | 0.51 | 8.5 | 0.565 | 0.0567 | 6.4 |
| 4 | 0.56 | 8.6 | 0.579 | 0.0569 | 6.7 |
| 5 | 0.60 | 8.6 | 0.465 | 0.0597 | 3.5 |
| 6 | 0.64 | 8.6 | 0.489 | 0.0573 | 3.5 |
| 7 | 0.68 | 8.6 | 0.452 | 0.0638 | 3.0 |
| 8 | 0.72 | 8.6 | 0.482 | 0.0673 | 3.9 |
| 9 | 0.77 | 8.6 | 0.455 | 0.0729 | 2.0 |
| 10 | 0.82 | 8.6 | 0.434 | 0.0779 | 1.8 |
| 11 | 0.86 | 8.6 | 0.435 | 0.0860 | 1.5 |
| 12 | 0.90 | 8.6 | 0.421 | 0.0857 | 1.7 |
| 13 | 0.94 | 8.6 | 0.403 | 0.0952 | 1.2 |
| 14 | 0.98 | 8.6 | 0.454 | 0.0925 | 1.5 |
| 15 | 1.02 | 8.6 | 0.381 | 0.0921 | 0.9 |
| 16 | 1.06 | 8.6 | 0.379 | 0.0908 | 1.0 |
| 17 | 1.12 | 8.6 | 0.296 | 0.1101 | 0.5 |
| 18 | 1.16 | 8.6 | 0.280 | 0.1128 | 0.4 |
| 19 | 1.20 | 8.6 | 0.237 | 0.1268 | 0.3 |
| 20 | 1.24 | 8.6 | 0.257 | 0.1196 | 0.3 |
| 21 | 1.27 | 8.6 | 0.214 | 0.1181 | 0.2 |
| 22 | 1.30 | 8.6 | 0.242 | 0.1110 | 0.3 |
| 23 | 1.34 | 8.6 | 0.225 | 0.1167 | 0.2 |
| 24 | 1.37 | 8.6 | 0.206 | 0.1187 | 0.2 |
| 25 | 1.40 | 8.6 | 0.187 | 0.1304 | 0.2 |
| 26 | 1.42 | 8.6 | 0.186 | 0.1246 | 0.2 |
| 27 | 1.45 | 8.6 | 0.215 | 0.1362 | 0.2 |
| 28 | 1.49 | 8.6 | 0.202 | 0.1439 | 0.2 |
| 29 | 1.51 | 8.6 | 0.170 | 0.1190 | 0.1 |
| 30 | 1.54 | 8.6 | 0.200 | 0.1094 | 0.2 |
| 31 | 1.56 | 8.6 | 0.205 | 0.1053 | 0.2 |
| 32 | 1.58 | 8.6 | 0.202 | 0.1088 | 0.2 |
| 33 | 1.60 | 8.6 | 0.198 | 0.1035 | 0.2 |
| 34 | 1.62 | 8.6 | 0.196 | 0.1034 | 0.2 |
| 35 | 1.63 | 8.6 | 0.172 | 0.1086 | 0.2 |
| 36 | 1.65 | 8.6 | 0.186 | 0.1145 | 0.2 |
| 37 | 1.67 | 8.6 | 0.158 | 0.1229 | 0.1 |
| 38 | 1.70 | 8.6 | 0.201 | 0.1247 | 0.2 |
| 39 | 1.72 | 8.6 | 0.190 | 0.1265 | 0.2 |
| 40 | 1.74 | 8.6 | 0.217 | 0.1235 | 0.2 |
| 41 | 1.77 | 8.6 | 0.204 | 0.1386 | 0.2 |
| 42 | 1.79 | 8.6 | 0.179 | 0.1357 | 0.2 |
| 43 | 1.81 | 8.6 | 0.216 | 0.1296 | 0.2 |
| 44 | 1.84 | 8.6 | 0.192 | 0.1424 | 0.2 |
| 45 | 1.86 | 8.6 | 0.199 | 0.1429 | 0.2 |
| 46 | 1.88 | 8.6 | 0.195 | 0.1336 | 0.2 |
| 47 | 1.91 | 8.5 | 0.202 | 0.1352 | 0.2 |
| 48 | 1.93 | 8.5 | 0.204 | 0.1320 | 0.2 |
| 49 | 1.96 | 8.5 | 0.201 | 0.1280 | 0.2 |
| 50 | 1.98 | 8.5 | 0.215 | 0.1368 | 0.2 |
| 51 | 2.01 | 8.5 | 0.257 | 0.1299 | 0.3 |
| 52 | 2.06 | 8.5 | 0.225 | 0.1526 | 0.2 |
| 53 | 2.10 | 8.5 | 0.198 | 0.1670 | 0.1 |
| 54 | 2.13 | 8.5 | 0.244 | 0.1782 | 0.2 |
| 55 | 2.17 | 8.5 | 0.271 | 0.1761 | 0.3 |
| 56 | 2.19 | 8.5 | 0.270 | 0.1617 | 0.4 |
| 57 | 2.23 | 8.5 | 0.295 | 0.1956 | 0.4 |
| 58 | 2.26 | 8.5 | 0.253 | 0.1981 | 0.2 |
| 59 | 2.28 | 8.5 | 0.223 | 0.1908 | 0.2 |
| 60 | 2.30 | 8.5 | 0.204 | 0.2084 | 0.1 |
| 61 | 2.33 | 8.5 | 0.226 | 0.2042 | 0.2 |
| 62 | 2.36 | 8.5 | 0.189 | 0.1980 | 0.1 |
| 63 | 2.39 | 8.5 | 0.172 | 0.2058 | 0.1 |
| 64 | 2.41 | 8.5 | 0.222 | 0.1864 | 0.2 |
| 65 | 2.44 | 8.5 | 0.197 | 0.1922 | 0.1 |
| 66 | 2.47 | 8.5 | 0.205 | 0.2119 | 0.1 |
| 67 | 2.49 | 8.5 | 0.222 | 0.1937 | 0.1 |
| 68 | 2.52 | 8.5 | 0.234 | 0.2041 | 0.2 |
| 69 | 2.55 | 8.5 | 0.219 | 0.2016 | 0.1 |
| 70 | 2.58 | 8.5 | 0.241 | 0.2015 | 0.2 |
| 71 | 2.61 | 8.5 | 0.255 | 0.1977 | 0.2 |
| 72 | 2.66 | 8.5 | 0.239 | 0.2456 | 0.1 |
| 73 | 2.70 | 8.5 | 0.222 | 0.2619 | 0.1 |
| 74 | 2.73 | 8.5 | 0.230 | 0.2880 | 0.1 |
| 75 | 2.77 | 8.5 | 0.230 | 0.2789 | 0.1 |
| 76 | 2.81 | 8.5 | 0.201 | 0.3112 | 0.1 |
| 77 | 2.84 | 8.5 | 0.196 | 0.3132 | 0.1 |
| 78 | 2.87 | 8.5 | 0.247 | 0.3090 | 0.1 |
| 79 | 2.95 | 8.5 | 0.224 | 0.3176 | 0.1 |
| 80 | 2.99 | 8.5 | 0.229 | 0.3110 | 0.1 |
| 81 | 3.08 | 8.4 | 0.253 | 0.3451 | 0.1 |
| 82 | 3.12 | 8.4 | 0.301 | 0.3428 | 0.1 |
| 83 | 3.23 | 8.4 | 0.135 | 0.3624 | 0.0 |
| 84 | 3.26 | 8.4 | 0.120 | 0.3719 | 0.0 |
| 85 | 3.29 | 8.4 | 0.111 | 0.3482 | 0.0 |
| 86 | 3.32 | 8.4 | 0.160 | 0.3658 | 0.0 |
| 87 | 3.36 | 8.4 | 0.146 | 0.3431 | 0.0 |
| 88 | 3.39 | 8.4 | 0.148 | 0.3510 | 0.0 |
| 89 | 3.50 | 8.4 | 0.131 | 0.3547 | 0.0 |
| 90 | 3.54 | 8.4 | 0.128 | 0.3710 | 0.0 |
| 91 | 3.59 | 8.4 | 0.140 | 0.3088 | 0.0 |
| 92 | 3.62 | 8.4 | 0.135 | 0.3247 | 0.0 |
| 93 | 3.69 | 8.4 | 0.129 | 0.2825 | 0.0 |
| 94 | 3.72 | 8.4 | 0.123 | 0.2860 | 0.0 |
| 95 | 3.78 | 8.4 | 0.121 | 0.2624 | 0.0 |
| 96 | 3.85 | 8.3 | 0.124 | 0.2809 | 0.0 |
| 97 | 3.96 | 8.3 | 0.161 | 0.2126 | 0.1 |
| 98 | 4.00 | 8.3 | 0.167 | 0.1791 | 0.1 |
| 99 | 4.01 | 8.3 | 0.162 | 0.1872 | 0.1 |
| 100 | 4.03 | 8.3 | 0.147 | 0.1934 | 0.1 |
| 101 | 4.06 | 8.3 | 0.133 | 0.1956 | 0.1 |
| 102 | 4.07 | 8.3 | 0.125 | 0.2011 | 0.0 |
| 103 | 4.09 | 8.3 | 0.111 | 0.2139 | 0.0 |
| 104 | 4.11 | 8.3 | 0.137 | 0.1962 | 0.1 |
| 105 | 4.14 | 8.3 | 0.138 | 0.1865 | 0.1 |
| 106 | 4.16 | 8.3 | 0.138 | 0.2054 | 0.1 |
| 107 | 4.18 | 8.3 | 0.131 | 0.2101 | 0.0 |
| 108 | 4.20 | 8.3 | 0.142 | 0.2189 | 0.0 |
| 109 | 4.23 | 8.3 | 0.122 | 0.2260 | 0.0 |
| 110 | 4.25 | 8.3 | 0.130 | 0.2207 | 0.0 |
| 111 | 4.27 | 8.3 | 0.122 | 0.2149 | 0.0 |
| 112 | 4.32 | 8.3 | 0.123 | 0.2695 | 0.0 |
| 113 | 4.74 | 8.2 | 0.119 | 0.1321 | 0.1 |
| 114 | 4.76 | 8.2 | 0.111 | 0.1442 | 0.0 |
| 115 | 4.79 | 8.2 | 0.138 | 0.1521 | 0.1 |
| 116 | 4.85 | 8.2 | 0.112 | 0.1962 | 0.0 |
| 117 | 4.90 | 8.2 | 0.126 | 0.1181 | 0.1 |
| 118 | 4.92 | 8.2 | 0.140 | 0.1269 | 0.1 |
| 119 | 4.96 | 8.2 | 0.180 | 0.1144 | 0.2 |
| 120 | 5.00 | 8.2 | 0.165 | 0.1074 | 0.1 |
| 121 | 5.04 | 8.2 | 0.165 | 0.0880 | 0.2 |
| 122 | 5.07 | 8.2 | 0.159 | 0.0930 | 0.2 |
| 123 | 5.10 | 8.2 | 0.202 | 0.0969 | 0.3 |
| 124 | 5.12 | 8.1 | 0.167 | 0.0996 | 0.2 |
| 125 | 5.17 | 8.1 | 0.165 | 0.0964 | 0.2 |
| 126 | 5.19 | 8.1 | 0.176 | 0.0954 | 0.2 |
| 127 | 5.22 | 8.1 | 0.180 | 0.0918 | 0.2 |
| 128 | 5.27 | 8.1 | 0.241 | 0.0920 | 0.4 |
| 129 | 5.36 | 8.1 | 0.192 | 0.0914 | 0.2 |
| 130 | 5.39 | 8.1 | 0.222 | 0.0915 | 0.3 |
| 131 | 5.43 | 8.1 | 0.240 | 0.0929 | 0.4 |
| 132 | 5.47 | 8.1 | 0.239 | 0.0959 | 0.3 |
| 133 | 5.51 | 8.1 | 0.273 | 0.0996 | 0.4 |
| 134 | 5.55 | 8.1 | 0.266 | 0.1048 | 0.4 |
| 135 | 5.59 | 8.1 | 0.372 | 0.1040 | 0.8 |
| 136 | 5.65 | 8.1 | 0.430 | 0.1096 | 0.9 |
| 137 | 5.74 | 8.0 | 0.393 | 0.1207 | 0.9 |
| 138 | 5.80 | 8.0 | 0.307 | 0.1192 | 0.5 |
| 139 | 5.84 | 8.0 | 0.290 | 0.1231 | 0.4 |
| 140 | 5.88 | 8.0 | 0.343 | 0.1228 | 0.5 |
| 141 | 5.93 | 8.0 | 0.345 | 0.1217 | 0.6 |
| 142 | 5.98 | 8.0 | 0.372 | 0.1157 | 0.7 |
| 143 | 6.05 | 8.0 | 0.501 | 0.1119 | 1.3 |
| 144 | 6.14 | 8.0 | 0.385 | 0.0990 | 0.8 |

The heat capacity comes to 1.21 MJ/(m³ K), and the last column to 0.0970 W/(m K). The mean mode moves at 0.24 km/s and has a width of 0.17 THz, against a mean spacing between branches of 6.28/144 = 0.044 THz. Weighted by the particle conductivity, the median speed is 0.88 km/s, the median lifetime 4.0 ps and the median mean free path 3.4 nm.

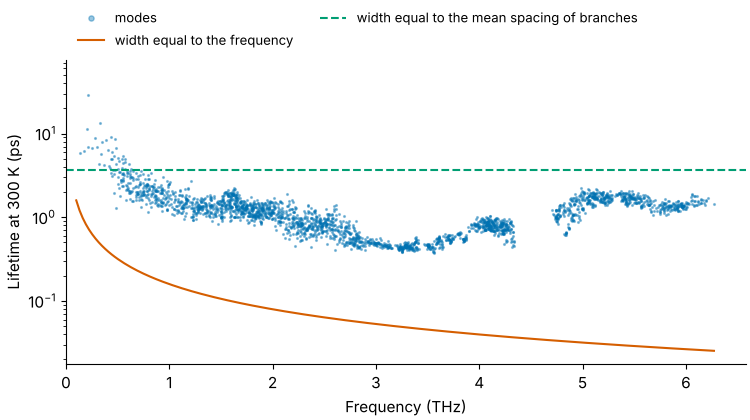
The lifetimes at 300 K of 2,500 modes of S4, picked at random from the mesh's distinct wave vectors. Modes below the dashed line overlap their neighbours, as do some above it where branches crowd. Below the solid line a mode would hardly oscillate, and none of those drawn lies there.

#### The conductivity

Conductivities are in W/(m K). x, y and z are the Cartesian axes in which the conventional cell's unit vectors are a = (1.000, 0.001, 0.000), b = (0.223, 0.975, −0.003), c = (0.017, 0.110, 0.994).

| T (K) | xx | yy | zz | yz | xz | xy | Mean as particles | Mean between branches | Mean in total | Width ÷ frequency, capped at 100%, mean by heat capacity |
| --- | --- | --- | --- | --- | --- | --- | --- | --- | --- | --- |
| 50 | 1.059 | 0.327 | 0.581 | 0.022 | −0.031 | 0.050 | 0.582 | 0.074 | 0.655 | 1.2% |
| 100 | 0.588 | 0.239 | 0.381 | 0.023 | −0.020 | 0.019 | 0.282 | 0.120 | 0.402 | 2.4% |
| 150 | 0.452 | 0.215 | 0.324 | 0.022 | −0.017 | 0.009 | 0.191 | 0.140 | 0.330 | 3.5% |
| 200 | 0.385 | 0.203 | 0.295 | 0.022 | −0.016 | 0.005 | 0.144 | 0.150 | 0.294 | 4.6% |
| 300 | 0.318 | 0.191 | 0.266 | 0.021 | −0.015 | 0.001 | 0.097 | 0.161 | 0.258 | 6.9% |
| 400 | 0.285 | 0.186 | 0.251 | 0.021 | −0.014 | −0.001 | 0.073 | 0.168 | 0.241 | 9.1% |
| 500 | 0.265 | 0.184 | 0.242 | 0.020 | −0.013 | −0.002 | 0.059 | 0.172 | 0.231 | 11.4% |
| 600 | 0.252 | 0.184 | 0.237 | 0.019 | −0.012 | −0.003 | 0.049 | 0.175 | 0.224 | 13.6% |
| 750 | 0.240 | 0.184 | 0.231 | 0.018 | −0.011 | −0.003 | 0.039 | 0.179 | 0.218 | 17.0% |
| 900 | 0.232 | 0.184 | 0.228 | 0.017 | −0.010 | −0.004 | 0.033 | 0.182 | 0.215 | 20.4% |

At 300 K the principal values are 0.185, 0.267 and 0.322, and the terms between branches give 62% of the mean. From 300 to 600 K the mean goes as T to the power −0.20, where particles with a classical heat capacity would give −1. The value at 50 K hangs on few modes, and is the least sure.

With the heat capacity C, the mean conductivity gives the diffusivity κ/C, which sets how fast a change of temperature spreads, and the effusivity √(κC), which sets how much heat a surface takes up.

| T (K) | κ (W/(m K)) | C (MJ/(m³ K)) | Diffusivity (mm²/s) | Effusivity (W √s/(m² K)) |
| --- | --- | --- | --- | --- |
| 100 | 0.402 | 1.02 | 0.395 | 640 |
| 300 | 0.258 | 1.21 | 0.214 | 560 |
| 600 | 0.224 | 1.23 | 0.182 | 530 |

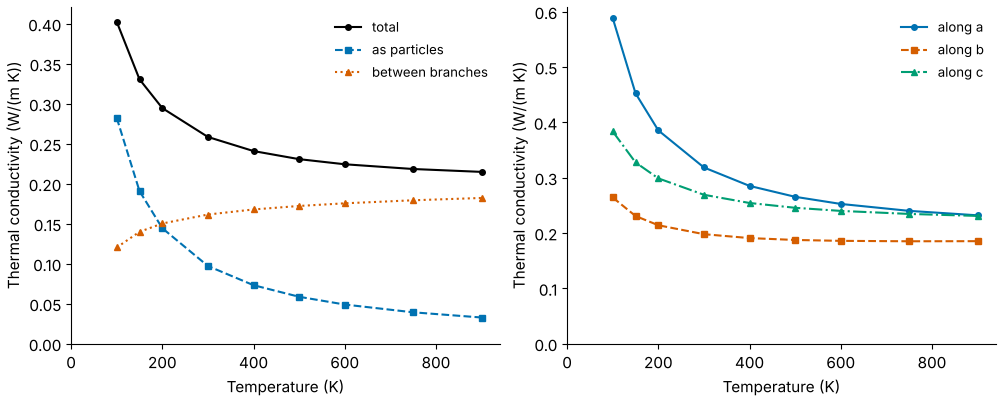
The lattice's thermal conductivity of S4, from the first run (on a mesh, with Lorentzian lines), as the mean over directions with its two parts (left), and in total along the conventional cell's axes (right).

#### Which phonons carry it

| Frequency (THz) | Particle conductivity at 300 K (mW/(m K)) |
| --- | --- |
| 0.00 to 0.31 | 24.3 |
| 0.31 to 0.63 | 29.5 |
| 0.63 to 0.94 | 14.7 |
| 0.94 to 1.26 | 4.7 |
| 1.26 to 1.57 | 2.2 |
| 1.57 to 1.88 | 2.7 |
| 1.88 to 2.20 | 2.3 |
| 2.20 to 2.51 | 1.9 |
| 2.51 to 2.83 | 1.2 |
| 2.83 to 3.14 | 0.6 |
| 3.14 to 3.45 | 0.2 |
| 3.45 to 3.77 | 0.2 |
| 3.77 to 4.08 | 0.4 |
| 4.08 to 4.39 | 0.4 |
| 4.39 to 4.71 | 0.0 |
| 4.71 to 5.02 | 0.7 |
| 5.02 to 5.34 | 1.7 |
| 5.34 to 5.65 | 3.0 |
| 5.65 to 5.96 | 3.4 |
| 5.96 to 6.28 | 2.7 |

| Mean free path up to (nm) | Share of the particle conductivity |
| --- | --- |
| 0.12 | 1.1% |
| 0.24 | 4.8% |
| 0.48 | 14.1% |
| 0.96 | 26.5% |
| 1.9 | 39.1% |
| 3.9 | 52.9% |
| 7.7 | 65.3% |
| 15 | 86.7% |
| 31 | 97.3% |

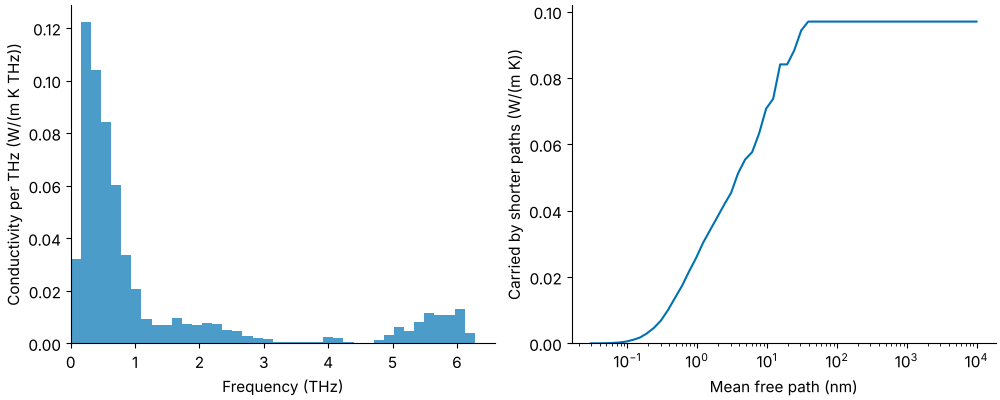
Which phonons of S4 carry the particle part of the conductivity at 300 K, by frequency (left) and accumulated over mean free path (right). Half of it comes from under 0.5 THz, and half from paths shorter than 3.4 nm.

Walls a distance L apart add a rate of about v/L to each mode. This is the mean conductivity with them, taking the terms between branches as unchanged, beside that of an isotopically pure crystal.

| T (K) | Large crystal | L = 10 nm | L = 30 nm | L = 100 nm | L = 1,000 nm | No isotopes |
| --- | --- | --- | --- | --- | --- | --- |
| 100 | 0.402 | 0.254 | 0.306 | 0.355 | 0.396 | 0.405 |
| 300 | 0.258 | 0.228 | 0.243 | 0.252 | 0.258 | 0.259 |
| 600 | 0.224 | 0.214 | 0.220 | 0.223 | 0.224 | 0.224 |

#### Convergence

At 300 K, as means over directions in W/(m K):

| Run | Wave vectors | Range of the constants (Å) | As particles | Between branches | Total |
| --- | --- | --- | --- | --- | --- |
| Main | 96 | 6.95 | 0.097 | 0.161 | 0.258 |
| Coarser mesh | 36 | 6.95 | 0.075 | 0.166 | 0.241 |
| Coarser mesh and shorter range | 36 | 5.68 | 0.074 | 0.166 | 0.240 |

The bar below also uses the test against r²SCAN+rVV10 that was made for the thermal expansion, in which the potential's harmonic forces were 1.00 times DFT's, and its anharmonic ones 1.00 times.

The runs' differences give an error bar on the mean at 300 K. Where the finer mesh gives more, what a mesh misses is taken to go as its spacing. The particle part goes as the harmonic constants to the power 3.5, over the square of the cubic ones, and the coherence roughly as the root of the harmonic ones. Scaling each set to match DFT's forces gives the last two rows.

| Source | Arithmetic | Change (W/(m K)) |
| --- | --- | --- |
| Mesh, carried on to an endless one | (0.258 − 0.241)/(∛(96/36) − 1) | 0.044 |
| Range of the constants | 0.240 − 0.241 | −0.001 |
| The potential against DFT, in the particle part | 0.097 × (1.00²/1.00^3.5 − 1) | 0.000 |
| The potential against DFT, in the coherence | 0.161 × (1/√1.00 − 1) | 0.000 |

The root of the sum of their squares is 0.044 W/(m K).

A finite mesh misses the longest sound waves, and relaxation times treat collisions that keep the crystal momentum as if they resisted the flow. Both tend to make the value too low, and leaving out four-phonon scattering and defects makes it too high.

### The polymorph's values

At 300 K the mean is 0.26 ± 0.04 W/(m K). That bar is the mean's alone, and covers the mesh and the range of the third-order constants, and the potential's difference from DFT. It doesn't cover the harmonic supercell's size, four-phonon scattering, the shift of frequencies with temperature or defects, which may matter more.

At 300 K S4 conducts 0.318, 0.198 and 0.269 W/(m K) along its conventional axes a, b and c. Half of its particle part comes from mean free paths under 3.4 nm, and grains of 30 nm would bring the mean down to 0.243 W/(m K).

With the force constants interpolated between the supercell's own wave vectors, S4 has imaginary modes down to 0.19i THz, which are left out of any sum that meets them. At q = (0, −2/7, 1/7) in the conventional cell's reciprocal axes, interpolation gives 0.19i THz, and a supercell that holds that wave vector gives 0.19 THz. So that mode is an artefact of the interpolation. In S4 52% of the rms force at 600 K isn't harmonic, so its values at that temperature and above are rough. For K in S4 55% of the rms force isn't harmonic at 300 K, so that element's motion is rough from there. No separate long-range electric term is added to the phonons, so the splitting of longitudinal from transverse optical modes is missing at Γ and rough near it. The values are for a perfect crystal, and assume that the phase survives at each temperature.



Further known sources of error: the mesh of k-points or wave vectors.

## Inelastic neutron scattering of polymorph S4

The phonons here are calculated in the learned interatomic potential that was used for the structure search.

A neutron that creates a phonon loses that phonon's energy, so the scattering at each momentum transfer Q maps the spectrum. For one mode of angular frequency ω and eigenvector e, the strength is |Σ b·exp(−Q·U·Q/2)·(Q·e)/√m|²·(n + 1)·ħ/(2ω). Σ runs over the primitive cell's N atoms, b is the natural element's coherent scattering length in pymatgen's table, U the atom's mean square displacement, m its mass and n the mode's occupation. The dynamical matrix is taken at Q with the atoms' positions in its phases, so e already holds the phase factor through which the atoms interfere. S(Q, E) is the sum of the strengths in an energy bin, averaged over the directions of Q, and divided by N and by the bin's width. Modes under 0.1 THz are left out.

### Polymorph S4

The phonons are the learned potential's, from a supercell of 240 atoms. In each of 40 shells of Q, 0.25 1/Å thick, 100 vectors were drawn at random. The table gives S(Q, E) in thousandths of fm² per meV and atom, averaged over ranges of Q in 1/Å. Empty rows are skipped. Below the optical modes the scattering comes from few of the vectors, and is the least sure. Warming fills the low modes, but its thermal factor also weakens every one-phonon line, so the warm spectrum can lie under the cold one at high energies.

| Energy (meV) | 20 K, Q 0 to 2 | 20 K, Q 2 to 4 | 20 K, Q 4 to 6 | 20 K, Q 6 to 8 | 20 K, Q 8 to 10 | 300 K, Q 2 to 10 |
| --- | --- | --- | --- | --- | --- | --- |
| 0.0 to 0.7 | 2.7 | 59.8 | 119.5 | 187.9 | 182.2 | 515.3 |
| 0.7 to 1.4 | 6.9 | 104.6 | 224.9 | 293.3 | 552.8 | 848.3 |
| 1.4 to 2.0 | 8.0 | 127.4 | 262.4 | 502.2 | 686.9 | 921.1 |
| 2.0 to 2.7 | 18.7 | 197.5 | 457.6 | 799.6 | 1155.5 | 1266.6 |
| 2.7 to 3.4 | 15.2 | 156.6 | 362.5 | 660.4 | 925.8 | 880.4 |
| 3.4 to 4.1 | 12.3 | 110.9 | 264.5 | 494.0 | 712.9 | 586.0 |
| 4.1 to 4.7 | 9.5 | 79.7 | 227.6 | 385.1 | 549.9 | 400.0 |
| 4.7 to 5.4 | 11.4 | 96.0 | 229.2 | 387.6 | 574.2 | 334.7 |
| 5.4 to 6.1 | 12.1 | 98.1 | 241.7 | 411.9 | 593.3 | 328.0 |
| 6.1 to 6.8 | 13.9 | 115.7 | 308.7 | 502.4 | 733.4 | 395.5 |
| 6.8 to 7.4 | 12.2 | 103.2 | 267.3 | 460.3 | 663.5 | 329.7 |
| 7.4 to 8.1 | 10.2 | 83.7 | 226.1 | 396.5 | 526.3 | 254.4 |
| 8.1 to 8.8 | 5.9 | 52.7 | 140.5 | 238.7 | 324.3 | 151.6 |
| 8.8 to 9.5 | 6.5 | 55.7 | 141.7 | 242.7 | 345.0 | 147.4 |
| 9.5 to 10.1 | 7.4 | 60.4 | 144.9 | 274.0 | 377.1 | 148.8 |
| 10.1 to 10.8 | 5.8 | 48.2 | 125.8 | 217.2 | 309.6 | 118.6 |
| 10.8 to 11.5 | 4.4 | 33.7 | 86.6 | 150.1 | 205.2 | 75.6 |
| 11.5 to 12.2 | 3.8 | 27.9 | 69.2 | 115.6 | 166.5 | 55.6 |
| 12.2 to 12.8 | 2.4 | 16.3 | 40.1 | 67.4 | 98.9 | 28.3 |
| 12.8 to 13.5 | 3.0 | 16.9 | 43.7 | 69.7 | 105.4 | 27.9 |
| 13.5 to 14.2 | 4.4 | 24.7 | 60.0 | 105.9 | 150.8 | 40.6 |
| 14.2 to 14.9 | 2.6 | 15.6 | 36.7 | 63.5 | 85.7 | 27.3 |
| 14.9 to 15.5 | 3.4 | 20.3 | 52.4 | 92.6 | 129.5 | 39.2 |
| 15.5 to 16.2 | 2.1 | 12.6 | 31.6 | 54.2 | 80.5 | 24.7 |
| 16.2 to 16.9 | 5.7 | 36.9 | 91.9 | 164.3 | 235.7 | 77.8 |
| 16.9 to 17.6 | 7.3 | 46.7 | 117.9 | 212.5 | 300.5 | 98.1 |
| 17.6 to 18.2 | 2.5 | 16.7 | 41.3 | 75.5 | 107.7 | 34.1 |
| 18.9 to 19.6 | 0.6 | 3.3 | 9.0 | 13.0 | 20.0 | 6.5 |
| 19.6 to 20.3 | 4.2 | 19.8 | 54.8 | 97.4 | 153.3 | 43.5 |
| 20.3 to 20.9 | 3.9 | 22.0 | 53.2 | 102.1 | 155.8 | 42.6 |
| 20.9 to 21.6 | 5.1 | 21.8 | 63.6 | 110.7 | 168.8 | 44.7 |
| 21.6 to 22.3 | 2.6 | 10.2 | 27.7 | 54.7 | 79.0 | 20.2 |
| 22.3 to 23.0 | 4.3 | 18.8 | 46.9 | 81.0 | 125.6 | 31.2 |
| 23.0 to 23.6 | 1.9 | 9.3 | 25.2 | 49.9 | 68.1 | 16.9 |
| 23.6 to 24.3 | 2.6 | 12.0 | 28.5 | 58.4 | 85.9 | 19.9 |
| 24.3 to 25.0 | 2.2 | 10.6 | 27.6 | 50.0 | 79.1 | 17.9 |
| 25.0 to 25.7 | 0.8 | 4.3 | 10.7 | 18.4 | 31.9 | 6.9 |
| 25.7 to 26.3 | 0.2 | 0.7 | 1.2 | 3.2 | 5.1 | 1.0 |

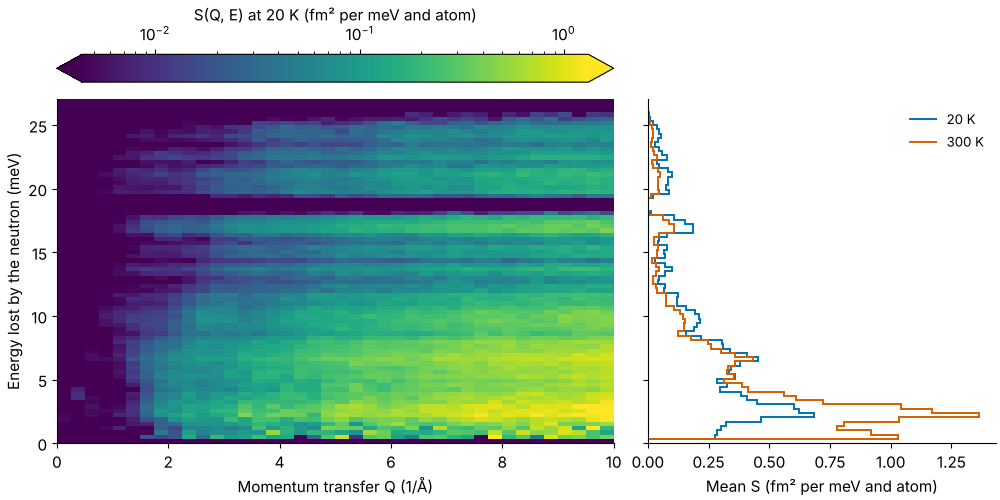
The coherent one-phonon scattering by a powder of S4 at 20 K (left, on a logarithmic scale), and its mean over Q from 2 to 10 1/Å at two temperatures (right). The speckle comes from sampling 100 vectors in each shell of Q.

These are the peaks of the mean spectrum at 20 K. A peak is a bin, 0.34 meV wide, that stands over three combined standard errors above the dip between it and any higher one. The search starts after the first bin that lies wholly above 0.1 THz, and at most the ten highest are listed.

| Energy (meV) | THz | S (fm² per meV and atom) | Standard error of S over ten batches of directions |
| --- | --- | --- | --- |
| 2.2 | 0.53 | 0.6831 | ±0.0178 |
| 5.2 | 1.27 | 0.3585 | ±0.0066 |
| 6.6 | 1.59 | 0.4525 | ±0.0084 |
| 9.6 | 2.33 | 0.2160 | ±0.0037 |
| 13.7 | 3.31 | 0.1014 | ±0.0020 |
| 15.4 | 3.72 | 0.0802 | ±0.0018 |
| 17.1 | 4.12 | 0.1851 | ±0.0028 |
| 19.8 | 4.78 | 0.0878 | ±0.0024 |
| 21.1 | 5.10 | 0.0995 | ±0.0018 |
| 22.5 | 5.43 | 0.0792 | ±0.0019 |

### Limits

As a test, six supercells were drawn from the harmonic phonons' own distribution of displacements, with zero-point motion. This is the rms force that the harmonic constants miss in them, as a share of the whole, at the first of 100, 300 and 600 K where it passes 40%. A large share need not shift an element's mean frequency much.

| T (K) | All atoms of S4 | K | Br | Lu |
| --- | --- | --- | --- | --- |
| 300 | 35% | 55% | 34% | 29% |
| 600 | 52% | 74% | 51% | 36% |

The bars cover the sampling alone. Incoherent scattering, absorption, scattering by several phonons and the modes' widths are left out, as is which Q and E an instrument can reach. With the force constants interpolated between the supercell's own wave vectors, S4 has imaginary modes down to 0.19i THz, which are left out of any sum that meets them. At q = (0, −2/7, 1/7) in the conventional cell's reciprocal axes, interpolation gives 0.19i THz, and a supercell that holds that wave vector gives 0.19 THz. So that mode is an artefact of the interpolation. In S4 52% of the rms force at 600 K isn't harmonic, so its values at that temperature and above are rough. For K in S4 55% of the rms force isn't harmonic at 300 K, so that element's motion is rough from there. No separate long-range electric term is added to the phonons, so the splitting of longitudinal from transverse optical modes is missing at Γ and rough near it.

## Powder patterns and thermal motion of polymorph S4

DFT here is VASP in r²SCAN+rVV10.

The phonons here are calculated in the learned interatomic potential that was used for the structure search.

A powder pattern is how a laboratory would recognise the phase. The lines' places follow from the cell by Bragg's law, λ = 2d sin θ, and their strengths from the structure factor F = Σ f·exp(−2π² g·U·g)·exp(2πi g·r), summed over the atoms. Here g is the reciprocal vector of length 1/d, r an atom's place, U its tensor of mean square displacements, and f its scattering strength. For X-rays f starts at the atomic number and falls with sin θ/λ, and for neutrons it's a fixed length, which doesn't grow with the atomic number. Both come from standard tables for neutral, natural atoms. The wavelength is set to λ = 1.5406 Å (copper Kα₁) throughout.

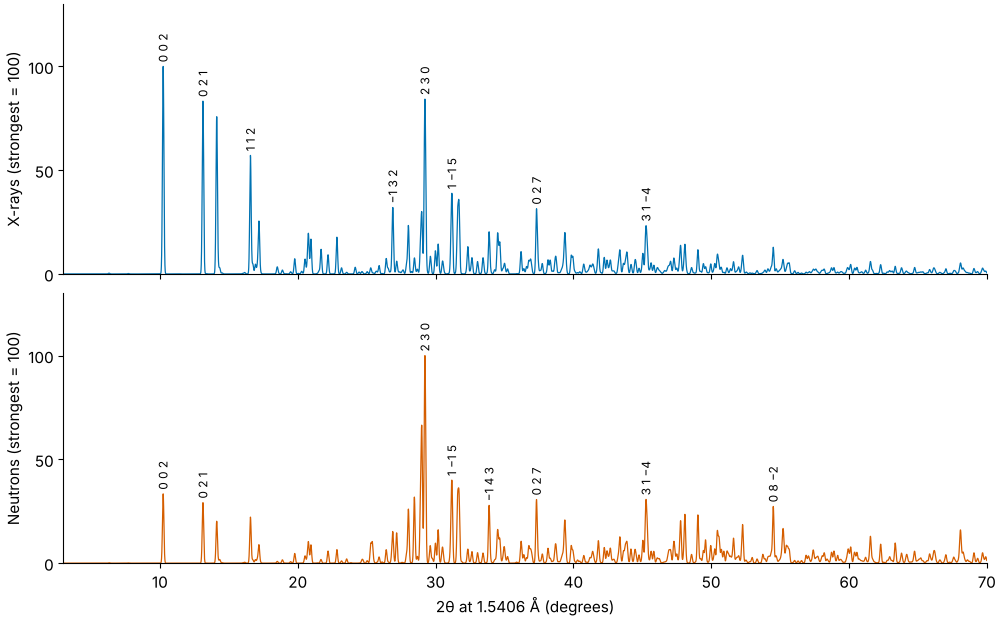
The calculated powder pattern of S4, for X-rays (top) and neutrons (bottom). Lines are given a full width of 0.12°, and some strong peaks are labelled, in the conventional cell of S4, by the reflection that adds the most at their top.

### Polymorph S4

DFT's static cell, in P-1, has a = 6.720, b = 14.264 and c = 17.247 Å, with α = 83.5°, β = 89.0° and γ = 77.1°. The thermal strain comes from the learned potential's phonons in twelve strained cells. To first order it is the elastic compliance times Σ E·γ/V, where E is a mode's energy with its zero-point part, γ its Grüneisen tensor and V the volume. At 300 K that gives 1.45%, 1.44% and 0.68% along a, b and c. The cell then has a = 6.818, b = 14.469 and c = 17.365 Å, with α = 84.0°, β = 89.3° and γ = 76.8°, which is 3.6% larger in volume. The fractional coordinates are left as DFT's.

#### Thermal motion

An atom of mass m has U = Σ E·e·e*/(m·ω²), averaged over the mesh's wave vectors and summed over the branches, where E is a mode's energy with its zero-point part and e the atom's part of its eigenvector. These come from the learned potential's harmonic phonons, on a mesh of 12×6×4. A finite mesh misses a little of the longest waves' motion. At 300 K the distinct sites have the following, in Å², with B = 8π²U for the mean.

| Element and Wyckoff letter | x | y | z | Least U | Middle | Greatest | Mean U | B |
| --- | --- | --- | --- | --- | --- | --- | --- | --- |
| K i | 0.6329 | 0.4782 | 0.6773 | 0.0325 | 0.0549 | 0.0621 | 0.0499 | 3.94 |
| K i | 0.0062 | 0.2286 | 0.1760 | 0.0280 | 0.0590 | 0.0622 | 0.0497 | 3.93 |
| K i | 0.2151 | 0.2803 | 0.8156 | 0.0287 | 0.0497 | 0.0713 | 0.0499 | 3.94 |
| K i | 0.6006 | 0.0327 | 0.3155 | 0.0293 | 0.0477 | 0.0649 | 0.0473 | 3.73 |
| Br i | 0.6525 | 0.3709 | 0.5161 | 0.0217 | 0.0249 | 0.0467 | 0.0311 | 2.46 |
| Br i | 0.0190 | 0.1245 | 0.0180 | 0.0190 | 0.0261 | 0.0476 | 0.0309 | 2.44 |
| Br i | 0.6130 | 0.1186 | 0.4833 | 0.0220 | 0.0255 | 0.0432 | 0.0303 | 2.39 |
| Br i | 0.1390 | 0.3733 | 0.9853 | 0.0212 | 0.0250 | 0.0429 | 0.0297 | 2.35 |
| Br i | 0.1650 | 0.4084 | 0.6417 | 0.0224 | 0.0453 | 0.0603 | 0.0427 | 3.37 |
| Br i | 0.5170 | 0.1584 | 0.1435 | 0.0261 | 0.0413 | 0.0527 | 0.0400 | 3.16 |
| Br i | 0.0983 | 0.0910 | 0.3490 | 0.0222 | 0.0487 | 0.0579 | 0.0429 | 3.39 |
| Br i | 0.6849 | 0.3423 | 0.8531 | 0.0223 | 0.0473 | 0.0534 | 0.0410 | 3.24 |
| Br i | 0.6266 | 0.4050 | 0.0771 | 0.0236 | 0.0243 | 0.0534 | 0.0338 | 2.67 |
| Br i | 0.0854 | 0.1509 | 0.5762 | 0.0232 | 0.0260 | 0.0545 | 0.0345 | 2.73 |
| Br i | 0.0672 | 0.0735 | 0.8062 | 0.0252 | 0.0335 | 0.0629 | 0.0405 | 3.20 |
| Br i | 0.1713 | 0.3409 | 0.4216 | 0.0231 | 0.0258 | 0.0560 | 0.0350 | 2.76 |
| Br i | 0.6738 | 0.3126 | 0.3053 | 0.0266 | 0.0314 | 0.0825 | 0.0468 | 3.70 |
| Br i | 0.5406 | 0.0975 | 0.9225 | 0.0200 | 0.0269 | 0.0551 | 0.0340 | 2.68 |
| Br i | 0.1026 | 0.4372 | 0.1969 | 0.0231 | 0.0321 | 0.0869 | 0.0474 | 3.74 |
| Br i | 0.5569 | 0.1723 | 0.6948 | 0.0245 | 0.0314 | 0.0585 | 0.0381 | 3.01 |
| Lu i | 0.3678 | 0.2637 | 0.5648 | 0.0206 | 0.0250 | 0.0298 | 0.0251 | 1.98 |
| Lu i | 0.7343 | 0.0185 | 0.0656 | 0.0196 | 0.0238 | 0.0327 | 0.0254 | 2.00 |
| Lu i | 0.8917 | 0.2273 | 0.4321 | 0.0201 | 0.0242 | 0.0330 | 0.0258 | 2.04 |
| Lu i | 0.7592 | 0.4810 | 0.9333 | 0.0209 | 0.0216 | 0.0318 | 0.0248 | 1.96 |

| T (K) | Mean U of K | Mean U of Br | Mean U of Lu |
| --- | --- | --- | --- |
| 0 | 0.0056 | 0.0032 | 0.0017 |
| 100 | 0.0173 | 0.0129 | 0.0086 |
| 200 | 0.0331 | 0.0251 | 0.0169 |
| 300 | 0.0492 | 0.0374 | 0.0253 |
| 400 | 0.0654 | 0.0498 | 0.0336 |
| 600 | 0.0979 | 0.0746 | 0.0504 |
| 900 | 0.1467 | 0.1118 | 0.0756 |

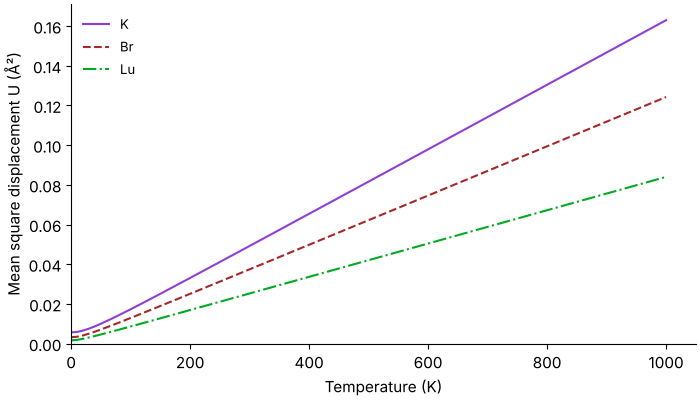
The harmonic mean square displacement along one direction in S4, averaged over directions and over each element's atoms. What remains at 0 K is zero-point motion.

#### The strongest X-ray line, worked through

For 0 0 2, d = 8.6341 Å, so 2θ = 10.24° and sin θ/λ = 0.0579 per Å. Each element's sum is over its atoms in the calculated cell of 48, and holds their phases and thermal factors.

| Element | f (electrons) | Sum, real part | Imaginary part |
| --- | --- | --- | --- |
| K | 17.98 | −5.087 | 0.000 |
| Br | 34.06 | 4.059 | 0.000 |
| Lu | 69.35 | 5.350 | 0.000 |

Adding f times each sum gives |F| = 417.8 electrons. The line's strength is |F|² times the number of equivalent reflections, 2, times the Lorentz and polarisation factor (1 + cos²2θ)/(sin²θ·cos θ) = 248.3. Neutrons have the same form without the factor 1 + cos²2θ.

#### Lines

From 2θ = 3.1° to 70°, 368 distinct reflections reach 1% of the strongest for X-rays or for neutrons. These are the 150 strongest. Reflections that overlap are listed apart.

| h k l | d (Å) | 2θ (°) | Equivalents | X-ray F (electrons) | X-ray strength (strongest = 100) | Neutron F (fm) | Neutron strength (strongest = 100) |
| --- | --- | --- | --- | --- | --- | --- | --- |
| 0 0 2 | 8.6341 | 10.24 | 2 | 417.8 | 100.0 | 47.5 | 46.7 |
| 0 2 1 | 6.7411 | 13.12 | 2 | 490.2 | 83.3 | 56.7 | 40.7 |
| 0 2 −1 | 6.2665 | 14.12 | 2 | 501.8 | 75.2 | 50.5 | 28.0 |
| 1 1 2 | 5.3475 | 16.56 | 2 | 374.5 | 30.2 | 42.9 | 14.7 |
| −1 1 1 | 5.3453 | 16.57 | 2 | 324.8 | 22.7 | 41.1 | 13.5 |
| 1 2 1 | 5.3390 | 16.59 | 2 | 147.2 | 4.7 | 19.7 | 3.1 |
| 1 0 −2 | 5.2915 | 16.74 | 2 | 149.6 | 4.7 | 17.0 | 2.3 |
| 1 0 2 | 5.2329 | 16.93 | 2 | 149.8 | 4.6 | 17.5 | 2.4 |
| 1 1 −2 | 5.1554 | 17.19 | 2 | 354.5 | 25.1 | 40.5 | 12.2 |
| 1 2 −2 | 4.4844 | 19.78 | 2 | 221.4 | 7.3 | 34.0 | 6.5 |
| 1 0 3 | 4.3239 | 20.52 | 2 | 208.5 | 6.0 | 26.5 | 3.7 |
| 1 3 1 | 4.2726 | 20.77 | 2 | 364.9 | 18.0 | 50.9 | 13.3 |
| 0 2 −3 | 4.2351 | 20.96 | 2 | 354.7 | 16.7 | 49.3 | 12.3 |
| −1 1 3 | 4.0929 | 21.70 | 2 | 295.0 | 10.8 | 17.0 | 1.4 |
| −1 2 2 | 4.0011 | 22.20 | 2 | 243.3 | 7.0 | 36.7 | 6.1 |
| 1 −1 3 | 3.8898 | 22.84 | 2 | 399.5 | 17.7 | 46.3 | 9.1 |
| 1 2 4 | 3.5180 | 25.30 | 2 | 180.1 | 2.9 | 59.3 | 12.3 |
| 0 4 0 | 3.5023 | 25.41 | 2 | 66.9 | 0.4 | 61.7 | 13.2 |
| 1 4 1 | 3.4367 | 25.90 | 2 | 214.4 | 3.9 | 34.7 | 4.0 |
| 0 4 2 | 3.3706 | 26.42 | 2 | 300.4 | 7.4 | 53.0 | 9.0 |
| −1 3 2 | 3.3127 | 26.89 | 2 | 501.5 | 19.8 | 66.0 | 13.6 |
| 1 3 −3 | 3.3117 | 26.90 | 2 | 327.3 | 8.4 | 35.8 | 4.0 |
| 1 4 2 | 3.3064 | 26.94 | 2 | 216.2 | 3.7 | 28.5 | 2.5 |
| 1 2 −4 | 3.2787 | 27.18 | 2 | 276.7 | 5.9 | 81.3 | 20.2 |
| 1 3 4 | 3.1960 | 27.89 | 2 | 233.3 | 4.0 | 43.8 | 5.6 |
| −1 2 4 | 3.1807 | 28.03 | 2 | 558.2 | 22.5 | 111.8 | 36.0 |
| 0 4 −2 | 3.1333 | 28.46 | 2 | 319.2 | 7.1 | 125.1 | 43.8 |
| 1 1 5 | 3.1098 | 28.68 | 2 | 125.0 | 1.1 | 36.9 | 3.8 |
| 1 4 3 | 3.0863 | 28.91 | 2 | 339.6 | 7.8 | 100.5 | 27.5 |
| −1 3 3 | 3.0846 | 28.92 | 2 | 219.3 | 3.2 | 56.1 | 8.5 |
| 1 0 −5 | 3.0782 | 28.98 | 2 | 351.1 | 8.3 | 96.8 | 25.3 |
| 2 −1 0 | 3.0753 | 29.01 | 2 | 541.4 | 19.6 | 151.6 | 62.1 |
| 2 3 0 | 3.0545 | 29.21 | 2 | 954.7 | 60.2 | 193.7 | 100.0 |
| 1 0 5 | 3.0493 | 29.26 | 2 | 701.9 | 32.4 | 144.8 | 55.7 |
| 1 1 −5 | 3.0145 | 29.61 | 2 | 295.3 | 5.6 | 62.3 | 10.1 |
| 2 3 −1 | 2.9784 | 29.98 | 2 | 262.1 | 4.3 | 34.0 | 2.9 |
| 0 2 −5 | 2.9765 | 30.00 | 2 | 336.0 | 7.0 | 64.9 | 10.7 |
| 1 −2 4 | 2.9579 | 30.19 | 2 | 481.2 | 14.3 | 94.6 | 22.4 |
| −2 1 2 | 2.9284 | 30.50 | 2 | 283.7 | 4.8 | 56.2 | 7.8 |
| 0 4 4 | 2.8707 | 31.13 | 2 | 500.2 | 14.4 | 89.9 | 19.1 |
| 2 −1 2 | 2.8667 | 31.17 | 2 | 161.6 | 1.5 | 62.6 | 9.2 |
| 1 −1 5 | 2.8644 | 31.20 | 2 | 725.9 | 30.2 | 126.0 | 37.4 |
| 1 2 −5 | 2.8314 | 31.57 | 2 | 302.5 | 5.1 | 53.4 | 6.6 |
| 2 3 −2 | 2.8286 | 31.61 | 2 | 580.2 | 18.8 | 116.4 | 31.1 |
| 1 4 4 | 2.8262 | 31.63 | 2 | 281.3 | 4.4 | 47.9 | 5.3 |
| −1 3 4 | 2.8197 | 31.71 | 2 | 727.7 | 29.3 | 128.8 | 37.9 |
| 1 5 2 | 2.7662 | 32.34 | 2 | 413.2 | 9.1 | 53.8 | 6.4 |
| 2 −2 0 | 2.7645 | 32.36 | 2 | 277.5 | 4.1 | 37.5 | 3.1 |
| 2 4 0 | 2.7418 | 32.63 | 2 | 348.8 | 6.3 | 55.2 | 6.6 |
| 2 −2 1 | 2.7083 | 33.05 | 2 | 342.9 | 6.0 | 57.7 | 7.1 |
| 2 4 −1 | 2.6780 | 33.43 | 2 | 317.0 | 5.0 | 49.6 | 5.1 |
| −1 4 3 | 2.6436 | 33.88 | 2 | 578.4 | 16.1 | 125.2 | 31.6 |
| 1 5 3 | 2.6414 | 33.91 | 2 | 293.2 | 4.1 | 60.1 | 7.3 |
| 1 −3 4 | 2.5981 | 34.49 | 2 | 570.0 | 15.0 | 93.2 | 17.0 |
| 2 −2 2 | 2.5948 | 34.54 | 2 | 337.9 | 5.3 | 54.9 | 5.9 |
| 0 4 −4 | 2.5905 | 34.60 | 2 | 312.3 | 4.5 | 56.9 | 6.3 |
| 1 3 −5 | 2.5852 | 34.67 | 2 | 536.7 | 13.1 | 83.7 | 13.6 |
| 1 4 5 | 2.5639 | 34.97 | 2 | 180.2 | 1.5 | 58.5 | 6.5 |
| 2 4 −2 | 2.5603 | 35.02 | 2 | 289.9 | 3.8 | 45.3 | 3.9 |
| −2 1 4 | 2.5456 | 35.23 | 2 | 233.6 | 2.4 | 48.2 | 4.4 |
| 1 5 4 | 2.4793 | 36.20 | 2 | 487.5 | 9.9 | 84.2 | 12.7 |
| 2 −1 4 | 2.4659 | 36.41 | 2 | 246.4 | 2.5 | 56.6 | 5.7 |
| 2 1 5 | 2.4426 | 36.76 | 2 | 348.0 | 4.9 | 75.7 | 10.0 |
| 2 5 1 | 2.4362 | 36.86 | 2 | 292.6 | 3.4 | 53.8 | 5.0 |
| 2 3 −4 | 2.4281 | 36.99 | 2 | 181.5 | 1.3 | 48.8 | 4.1 |
| 2 −3 1 | 2.4077 | 37.32 | 2 | 322.8 | 4.0 | 54.8 | 5.1 |
| 0 2 7 | 2.4070 | 37.33 | 2 | 776.2 | 23.4 | 137.3 | 31.9 |
| −1 5 1 | 2.4009 | 37.43 | 2 | 390.5 | 5.9 | 52.7 | 4.7 |
| 2 5 −1 | 2.3814 | 37.74 | 2 | 345.6 | 4.5 | 56.4 | 5.3 |
| 1 6 2 | 2.3564 | 38.16 | 2 | 388.2 | 5.6 | 74.2 | 8.9 |
| 0 4 6 | 2.3473 | 38.32 | 2 | 381.9 | 5.3 | 38.5 | 2.4 |
| 1 4 −5 | 2.3268 | 38.67 | 2 | 346.6 | 4.3 | 66.0 | 6.9 |
| 1 −2 6 | 2.3235 | 38.72 | 2 | 293.7 | 3.1 | 56.4 | 5.0 |
| 2 −3 2 | 2.3214 | 38.76 | 2 | 333.7 | 4.0 | 58.2 | 5.4 |
| 2 5 −2 | 2.2923 | 39.27 | 2 | 331.9 | 3.8 | 58.3 | 5.2 |
| −1 5 3 | 2.2866 | 39.37 | 2 | 693.8 | 16.6 | 128.3 | 25.3 |
| 1 6 3 | 2.2829 | 39.44 | 2 | 324.3 | 3.6 | 61.2 | 5.7 |
| 1 5 −4 | 2.2607 | 39.84 | 2 | 497.8 | 8.3 | 86.3 | 11.2 |
| 0 2 −7 | 2.2541 | 39.97 | 2 | 483.9 | 7.8 | 72.5 | 7.9 |
| 1 6 4 | 2.1803 | 41.38 | 2 | 311.9 | 3.0 | 63.6 | 5.7 |
| 0 0 8 | 2.1585 | 41.82 | 2 | 589.5 | 10.5 | 99.7 | 13.7 |
| 2 −4 1 | 2.1375 | 42.25 | 2 | 398.2 | 4.7 | 71.5 | 6.9 |
| 1 −3 6 | 2.1281 | 42.44 | 2 | 458.0 | 6.1 | 75.8 | 7.7 |
| 0 4 −6 | 2.1176 | 42.66 | 2 | 341.1 | 3.4 | 63.4 | 5.3 |
| 2 6 −1 | 2.1156 | 42.70 | 2 | 360.6 | 3.7 | 63.4 | 5.3 |
| 3 3 3 | 2.0844 | 43.38 | 2 | 620.3 | 10.7 | 113.9 | 16.8 |
| 3 0 −3 | 2.0730 | 43.63 | 2 | 319.7 | 2.8 | 61.1 | 4.8 |
| 2 −1 6 | 2.0670 | 43.76 | 2 | 346.9 | 3.3 | 77.1 | 7.6 |
| 1 7 1 | 2.0607 | 43.90 | 2 | 399.0 | 4.3 | 66.1 | 5.5 |
| −1 6 2 | 2.0487 | 44.17 | 2 | 179.4 | 0.9 | 61.7 | 4.8 |
| 0 6 5 | 2.0356 | 44.47 | 2 | 436.2 | 5.0 | 63.6 | 5.0 |
| 3 3 −3 | 2.0323 | 44.55 | 2 | 380.0 | 3.8 | 58.7 | 4.3 |
| 3 2 4 | 2.0229 | 44.77 | 2 | 323.5 | 2.7 | 65.6 | 5.3 |
| 3 1 4 | 2.0109 | 45.05 | 2 | 601.9 | 9.2 | 110.2 | 14.7 |
| 3 1 −4 | 2.0025 | 45.25 | 2 | 759.1 | 14.6 | 154.2 | 28.6 |
| −3 1 3 | 2.0003 | 45.30 | 2 | 519.4 | 6.8 | 93.3 | 10.4 |
| 1 7 3 | 1.9976 | 45.36 | 2 | 588.8 | 8.7 | 117.7 | 16.6 |
| 2 1 −7 | 1.9856 | 45.65 | 2 | 330.2 | 2.7 | 63.1 | 4.7 |
| 3 0 −4 | 1.9781 | 45.84 | 2 | 388.5 | 3.7 | 81.5 | 7.8 |
| 2 −5 0 | 1.9341 | 46.94 | 2 | 297.2 | 2.1 | 58.0 | 3.8 |
| 0 4 8 | 1.9299 | 47.05 | 2 | 442.1 | 4.5 | 76.4 | 6.5 |
| 1 5 −6 | 1.9210 | 47.28 | 2 | 529.8 | 6.4 | 100.0 | 11.1 |
| 1 4 −7 | 1.9185 | 47.35 | 2 | 305.5 | 2.1 | 72.3 | 5.8 |
| 3 2 5 | 1.9124 | 47.51 | 2 | 317.4 | 2.3 | 68.9 | 5.2 |
| 0 2 9 | 1.9019 | 47.78 | 2 | 724.6 | 11.7 | 155.9 | 26.6 |
| 3 5 −2 | 1.8937 | 48.00 | 2 | 309.3 | 2.1 | 61.5 | 4.1 |
| 3 3 5 | 1.8904 | 48.09 | 2 | 755.6 | 12.6 | 167.4 | 30.3 |
| 3 0 −5 | 1.8727 | 48.58 | 2 | 322.3 | 2.2 | 70.8 | 5.3 |
| 2 −5 2 | 1.8563 | 49.03 | 2 | 736.4 | 11.4 | 174.9 | 32.0 |
| −1 1 9 | 1.8419 | 49.44 | 2 | 414.9 | 3.6 | 78.0 | 6.3 |
| 2 7 −2 | 1.8368 | 49.59 | 2 | 336.1 | 2.3 | 118.1 | 14.3 |
| −3 1 5 | 1.8237 | 49.97 | 2 | 482.0 | 4.7 | 105.0 | 11.2 |
| 1 3 9 | 1.8139 | 50.26 | 2 | 427.0 | 3.6 | 84.7 | 7.2 |
| 2 5 7 | 1.8080 | 50.44 | 2 | 522.4 | 5.4 | 114.5 | 13.1 |
| 1 8 1 | 1.8074 | 50.45 | 2 | 371.2 | 2.7 | 82.7 | 6.8 |
| 0 2 −9 | 1.8031 | 50.58 | 2 | 204.0 | 0.8 | 107.6 | 11.5 |
| −2 3 7 | 1.7975 | 50.75 | 2 | 172.8 | 0.6 | 71.2 | 5.0 |
| 0 6 7 | 1.7919 | 50.92 | 2 | 157.4 | 0.5 | 89.2 | 7.8 |
| 1 8 3 | 1.7691 | 51.62 | 2 | 541.9 | 5.5 | 130.0 | 16.2 |
| 0 4 −8 | 1.7573 | 52.00 | 2 | 404.6 | 3.0 | 64.7 | 4.0 |
| 1 4 9 | 1.7490 | 52.26 | 2 | 434.7 | 3.4 | 106.1 | 10.6 |
| 1 6 −6 | 1.7479 | 52.30 | 2 | 509.2 | 4.7 | 122.9 | 14.2 |
| 4 2 0 | 1.7042 | 53.74 | 2 | 63.4 | 0.1 | 75.2 | 5.1 |
| 0 8 −2 | 1.6823 | 54.50 | 2 | 823.0 | 11.2 | 180.4 | 28.6 |
| 2 1 9 | 1.6818 | 54.52 | 2 | 285.0 | 1.3 | 101.9 | 9.1 |
| 2 5 −7 | 1.6647 | 55.12 | 2 | 340.4 | 1.9 | 77.9 | 5.2 |
| 2 1 −9 | 1.6623 | 55.21 | 2 | 590.3 | 5.6 | 145.0 | 18.1 |
| −1 4 9 | 1.6607 | 55.27 | 2 | 176.5 | 0.5 | 65.1 | 3.6 |
| 3 7 3 | 1.6560 | 55.44 | 2 | 192.2 | 0.6 | 103.2 | 9.1 |
| 4 0 −1 | 1.6534 | 55.53 | 2 | 381.4 | 2.3 | 70.6 | 4.3 |
| 4 0 1 | 1.6498 | 55.67 | 2 | 521.3 | 4.3 | 95.5 | 7.8 |
| 1 −6 6 | 1.6040 | 57.40 | 2 | 221.2 | 0.7 | 79.8 | 5.2 |
| 2 5 9 | 1.5706 | 58.74 | 2 | 353.7 | 1.7 | 88.8 | 6.2 |
| 0 8 −4 | 1.5666 | 58.90 | 2 | 428.3 | 2.5 | 91.3 | 6.5 |
| −2 3 9 | 1.5602 | 59.17 | 2 | 225.7 | 0.7 | 77.9 | 4.7 |
| 4 −2 0 | 1.5377 | 60.13 | 2 | 521.7 | 3.6 | 107.1 | 8.7 |
| 4 6 0 | 1.5272 | 60.58 | 2 | 454.6 | 2.7 | 83.2 | 5.2 |
| 2 7 8 | 1.5057 | 61.54 | 2 | 353.0 | 1.6 | 89.9 | 5.9 |
| 4 −2 2 | 1.5051 | 61.57 | 2 | 575.5 | 4.2 | 125.0 | 11.4 |
| 4 6 −2 | 1.4892 | 62.30 | 2 | 572.3 | 4.0 | 126.8 | 11.5 |
| 2 −3 9 | 1.4668 | 63.36 | 2 | 484.7 | 2.8 | 124.3 | 10.8 |
| 4 2 −6 | 1.4577 | 63.80 | 2 | 416.5 | 2.0 | 84.7 | 5.0 |
| 2 5 −9 | 1.4494 | 64.21 | 2 | 157.3 | 0.3 | 75.0 | 3.9 |
| 3 9 2 | 1.4383 | 64.77 | 2 | 434.5 | 2.1 | 87.4 | 5.2 |
| 0 6 −9 | 1.4117 | 66.14 | 2 | 426.9 | 2.0 | 84.1 | 4.6 |
| 2 9 7 | 1.3765 | 68.06 | 2 | 245.0 | 0.6 | 97.3 | 6.0 |
| −2 7 7 | 1.3757 | 68.10 | 2 | 516.3 | 2.7 | 143.4 | 13.0 |
| −1 5 11 | 1.3727 | 68.27 | 2 | 424.7 | 1.8 | 93.2 | 5.5 |
| 4 8 −1 | 1.3589 | 69.06 | 2 | 463.8 | 2.1 | 95.2 | 5.6 |
| 0 10 5 | 1.3482 | 69.69 | 2 | 474.9 | 2.2 | 100.1 | 6.1 |

### Limits

As a test, six supercells were drawn from the harmonic phonons' own distribution of displacements, with zero-point motion. This is the rms force that the harmonic constants miss in them, as a share of the whole, at the first of 100, 300 and 600 K where it passes 40%. A large share need not shift an element's mean frequency much.

| T (K) | All atoms of S4 | K | Br | Lu |
| --- | --- | --- | --- | --- |
| 300 | 35% | 55% | 34% | 29% |
| 600 | 52% | 74% | 51% | 36% |

Texture, absorption, anomalous scattering and diffuse scattering are left out. With the force constants interpolated between the supercell's own wave vectors, S4 has imaginary modes down to 0.19i THz, which are left out of any sum that meets them. At q = (0, −2/7, 1/7) in the conventional cell's reciprocal axes, interpolation gives 0.19i THz, and a supercell that holds that wave vector gives 0.19 THz. So that mode is an artefact of the interpolation. In S4 52% of the rms force at 600 K isn't harmonic, so its values at that temperature and above are rough. For K in S4 55% of the rms force isn't harmonic at 300 K, so that element's motion is rough from there. No separate long-range electric term is added to the phonons, so the splitting of longitudinal from transverse optical modes is missing at Γ and rough near it.

## Local structure and the atoms' vibrations of polymorph S4

The phonons here are calculated in the learned interatomic potential that was used for the structure search.

Total scattering and X-ray absorption fine structure see distances between atoms, blurred by vibration. Neighbours tend to move together, so the blur is less than their separate motions would give. For two atoms joined by the unit vector d, the mean square relative displacement is σ² = d·U₁·d + d·U₂·d − 2⟨(d·u₁)(d·u₂)⟩, where U is an atom's own mean square displacement and the last term is summed over all the phonons with their phases.

### Polymorph S4

The phonons are the learned potential's, from a supercell of 240 atoms and a mesh of 12×6×4 wave vectors. Distances are those of its static structure, with no thermal expansion.

#### Near contacts

Each row is a set of contacts that symmetry makes equal, in the first shell of its two elements. Two elements are listed if their shortest distance is within 1.25 times the larger of their nearest-neighbour distances. A shell ends at the widest gap in their distances that begins within 1.35 times the shortest. σ² is in Å². The last column is the share of the two atoms' separate motion at 300 K that their moving together removes.

| Pair | Length (Å) | In the primitive cell | σ² at 20 K | σ² at 100 K | σ² at 200 K | σ² at 300 K | σ² at 450 K | σ² at 600 K | Correlation |
| --- | --- | --- | --- | --- | --- | --- | --- | --- | --- |
| K–Br | 3.222 | 2 | 0.0057 | 0.0091 | 0.0160 | 0.0234 | 0.0347 | 0.0461 | 75% |
| K–Br | 3.239 | 2 | 0.0052 | 0.0082 | 0.0142 | 0.0207 | 0.0306 | 0.0406 | 63% |
| K–Br | 3.252 | 2 | 0.0060 | 0.0100 | 0.0179 | 0.0262 | 0.0389 | 0.0517 | 74% |
| K–Br | 3.257 | 2 | 0.0058 | 0.0094 | 0.0166 | 0.0243 | 0.0360 | 0.0478 | 63% |
| K–Br | 3.273 | 2 | 0.0060 | 0.0100 | 0.0178 | 0.0260 | 0.0386 | 0.0512 | 70% |
| K–Br | 3.274 | 2 | 0.0059 | 0.0098 | 0.0174 | 0.0255 | 0.0378 | 0.0502 | 63% |
| K–Br | 3.275 | 2 | 0.0055 | 0.0089 | 0.0156 | 0.0228 | 0.0338 | 0.0448 | 62% |
| K–Br | 3.293 | 2 | 0.0062 | 0.0106 | 0.0189 | 0.0277 | 0.0412 | 0.0547 | 57% |
| K–Br | 3.295 | 2 | 0.0062 | 0.0106 | 0.0190 | 0.0278 | 0.0413 | 0.0549 | 60% |
| K–Br | 3.296 | 2 | 0.0063 | 0.0109 | 0.0195 | 0.0286 | 0.0425 | 0.0565 | 68% |
| K–Br | 3.305 | 2 | 0.0058 | 0.0099 | 0.0177 | 0.0259 | 0.0385 | 0.0511 | 58% |
| K–Br | 3.315 | 2 | 0.0070 | 0.0127 | 0.0231 | 0.0340 | 0.0506 | 0.0673 | 71% |
| K–Br | 3.320 | 2 | 0.0071 | 0.0131 | 0.0239 | 0.0352 | 0.0524 | 0.0697 | 72% |
| K–Br | 3.323 | 2 | 0.0059 | 0.0103 | 0.0184 | 0.0269 | 0.0400 | 0.0531 | 53% |
| K–Br | 3.350 | 2 | 0.0072 | 0.0136 | 0.0249 | 0.0368 | 0.0547 | 0.0727 | 65% |
| K–Br | 3.356 | 2 | 0.0072 | 0.0142 | 0.0263 | 0.0388 | 0.0578 | 0.0768 | 57% |
| K–Br | 3.373 | 2 | 0.0075 | 0.0144 | 0.0266 | 0.0392 | 0.0584 | 0.0777 | 60% |
| K–Br | 3.379 | 2 | 0.0070 | 0.0138 | 0.0253 | 0.0374 | 0.0556 | 0.0740 | 54% |
| K–Br | 3.380 | 2 | 0.0068 | 0.0135 | 0.0249 | 0.0367 | 0.0547 | 0.0727 | 51% |
| K–Br | 3.420 | 2 | 0.0082 | 0.0178 | 0.0334 | 0.0495 | 0.0739 | 0.0983 | 48% |
| K–Br | 3.434 | 2 | 0.0077 | 0.0165 | 0.0309 | 0.0457 | 0.0682 | 0.0907 | 42% |
| K–Br | 3.491 | 2 | 0.0083 | 0.0193 | 0.0364 | 0.0539 | 0.0804 | 0.1070 | 38% |
| K–Br | 3.525 | 2 | 0.0100 | 0.0250 | 0.0478 | 0.0710 | 0.1061 | 0.1412 | 29% |
| K–Br | 3.538 | 2 | 0.0104 | 0.0265 | 0.0508 | 0.0756 | 0.1130 | 0.1504 | 29% |
| K–Br | 3.550 | 2 | 0.0104 | 0.0262 | 0.0501 | 0.0745 | 0.1113 | 0.1482 | 29% |
| K–Br | 3.607 | 2 | 0.0116 | 0.0312 | 0.0602 | 0.0897 | 0.1341 | 0.1786 | 20% |
| K–Br | 3.690 | 2 | 0.0121 | 0.0340 | 0.0657 | 0.0979 | 0.1465 | 0.1951 | 16% |
| K–Br | 3.698 | 2 | 0.0124 | 0.0354 | 0.0685 | 0.1021 | 0.1527 | 0.2034 | 6% |
| Lu–Br | 2.642 | 2 | 0.0016 | 0.0019 | 0.0029 | 0.0040 | 0.0058 | 0.0076 | 93% |
| Lu–Br | 2.643 | 2 | 0.0016 | 0.0019 | 0.0029 | 0.0040 | 0.0058 | 0.0077 | 93% |
| Lu–Br | 2.649 | 2 | 0.0017 | 0.0020 | 0.0030 | 0.0042 | 0.0060 | 0.0079 | 92% |
| Lu–Br | 2.654 | 2 | 0.0017 | 0.0020 | 0.0030 | 0.0043 | 0.0062 | 0.0082 | 93% |
| Lu–Br | 2.661 | 2 | 0.0017 | 0.0021 | 0.0031 | 0.0044 | 0.0064 | 0.0084 | 90% |
| Lu–Br | 2.667 | 2 | 0.0017 | 0.0021 | 0.0032 | 0.0045 | 0.0066 | 0.0087 | 91% |
| Lu–Br | 2.669 | 2 | 0.0018 | 0.0021 | 0.0033 | 0.0046 | 0.0067 | 0.0088 | 90% |
| Lu–Br | 2.670 | 2 | 0.0017 | 0.0021 | 0.0033 | 0.0046 | 0.0067 | 0.0088 | 90% |
| Lu–Br | 2.724 | 2 | 0.0019 | 0.0024 | 0.0038 | 0.0054 | 0.0078 | 0.0103 | 90% |
| Lu–Br | 2.726 | 2 | 0.0019 | 0.0024 | 0.0038 | 0.0054 | 0.0079 | 0.0104 | 90% |
| Lu–Br | 2.728 | 2 | 0.0019 | 0.0024 | 0.0037 | 0.0053 | 0.0078 | 0.0103 | 87% |
| Lu–Br | 2.731 | 2 | 0.0019 | 0.0024 | 0.0038 | 0.0054 | 0.0079 | 0.0105 | 89% |
| Lu–Br | 2.745 | 2 | 0.0020 | 0.0025 | 0.0040 | 0.0057 | 0.0084 | 0.0111 | 87% |
| Lu–Br | 2.751 | 2 | 0.0020 | 0.0026 | 0.0042 | 0.0059 | 0.0087 | 0.0115 | 89% |
| Lu–Br | 2.756 | 2 | 0.0020 | 0.0026 | 0.0042 | 0.0060 | 0.0088 | 0.0117 | 88% |
| Lu–Br | 2.762 | 2 | 0.0020 | 0.0027 | 0.0043 | 0.0062 | 0.0091 | 0.0120 | 89% |
| Lu–Br | 2.792 | 2 | 0.0021 | 0.0029 | 0.0048 | 0.0068 | 0.0100 | 0.0133 | 86% |
| Lu–Br | 2.796 | 2 | 0.0021 | 0.0029 | 0.0048 | 0.0069 | 0.0101 | 0.0134 | 88% |
| Lu–Br | 2.801 | 2 | 0.0021 | 0.0029 | 0.0048 | 0.0070 | 0.0102 | 0.0136 | 87% |
| Lu–Br | 2.804 | 2 | 0.0022 | 0.0030 | 0.0050 | 0.0072 | 0.0106 | 0.0140 | 87% |
| Lu–Br | 2.819 | 2 | 0.0022 | 0.0031 | 0.0052 | 0.0075 | 0.0111 | 0.0147 | 83% |
| Lu–Br | 2.823 | 2 | 0.0023 | 0.0032 | 0.0053 | 0.0077 | 0.0113 | 0.0150 | 83% |
| Lu–Br | 2.828 | 2 | 0.0023 | 0.0032 | 0.0055 | 0.0079 | 0.0117 | 0.0155 | 85% |
| Lu–Br | 2.833 | 2 | 0.0023 | 0.0033 | 0.0055 | 0.0080 | 0.0118 | 0.0157 | 82% |

Where a shell is narrow, a measurement sees its thermal σ² and the static variance of its lengths added together. By kind, and split at any gap of over 0.2 Å, these are:

| Pair | Contacts in the primitive cell | Mean length (Å) | Static variance (Å²) | Thermal σ² at 20 K (Å²) | At 300 K | Range of lengths (Å) | Range of σ² at 300 K |
| --- | --- | --- | --- | --- | --- | --- | --- |
| K–Br | 56 | 3.383 | 0.0175 | 0.0076 | 0.0437 | 3.222 to 3.698 | 0.0207 to 0.1021 |
| Lu–Br | 48 | 2.736 | 0.0042 | 0.0019 | 0.0058 | 2.642 to 2.833 | 0.0040 to 0.0080 |

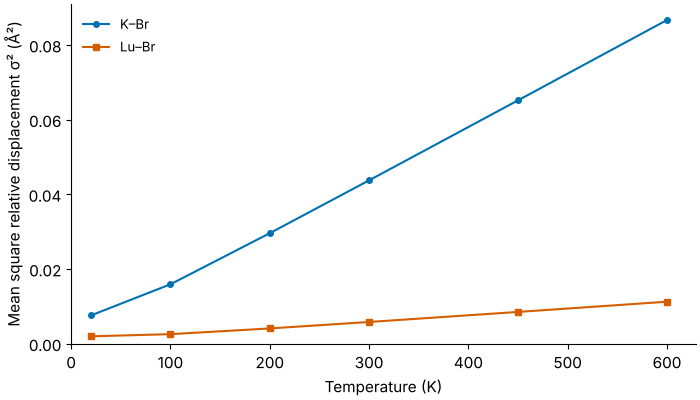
The mean σ² of each kind of near contact in S4. A stiff bond has a small value that rises slowly.

#### Pair distribution

Every pair within 13.5 Å adds a Gaussian of variance σ² at its distance. With ρᵢⱼ(r) the pairs of two elements per Å and per atom, each counted from both of its atoms, ρ the atoms per Å³ and w an element's weight, G(r) = Σ wᵢ·wⱼ·ρᵢⱼ(r)/(⟨w⟩²·r) − 4πr·ρ. Here ρ = 1/33.388. For X-rays w is taken as the atomic number, and for neutrons it is the natural element's scattering length in pymatgen's table. At 300 K, in 1/Å²:

| r (Å) | X-rays | neutrons |
| --- | --- | --- |
| 1.20 | −0.45 | −0.45 |
| 1.30 | −0.49 | −0.49 |
| 1.40 | −0.53 | −0.53 |
| 1.50 | −0.56 | −0.56 |
| 1.60 | −0.60 | −0.60 |
| 1.70 | −0.64 | −0.64 |
| 1.80 | −0.68 | −0.68 |
| 1.90 | −0.72 | −0.72 |
| 2.00 | −0.75 | −0.75 |
| 2.10 | −0.79 | −0.79 |
| 2.20 | −0.83 | −0.83 |
| 2.30 | −0.87 | −0.87 |
| 2.40 | −0.90 | −0.90 |
| 2.50 | −0.76 | −0.81 |
| 2.60 | 1.36 | 0.70 |
| 2.70 | 3.76 | 2.42 |
| 2.80 | 2.57 | 1.56 |
| 2.90 | 0.25 | −0.10 |
| 3.00 | −0.81 | −0.80 |
| 3.10 | −0.84 | −0.72 |
| 3.20 | −0.69 | −0.49 |
| 3.30 | −0.62 | −0.39 |
| 3.40 | −0.65 | −0.42 |
| 3.50 | −0.58 | −0.31 |
| 3.60 | −0.17 | 0.27 |
| 3.70 | 0.47 | 1.17 |
| 3.80 | 0.88 | 1.73 |
| 3.90 | 0.97 | 1.76 |
| 4.00 | 1.11 | 1.53 |
| 4.10 | 1.17 | 1.15 |
| 4.20 | 0.60 | 0.52 |
| 4.30 | −0.17 | −0.10 |
| 4.40 | −0.55 | −0.47 |
| 4.50 | −0.66 | −0.64 |
| 4.60 | −0.69 | −0.73 |
| 4.70 | −0.67 | −0.77 |
| 4.80 | −0.67 | −0.80 |
| 4.90 | −0.68 | −0.82 |
| 5.00 | −0.66 | −0.83 |
| 5.10 | −0.63 | −0.81 |
| 5.20 | −0.60 | −0.76 |
| 5.30 | −0.45 | −0.52 |
| 5.40 | −0.15 | −0.05 |
| 5.50 | −0.15 | −0.01 |
| 5.60 | −0.44 | −0.40 |
| 5.70 | −0.56 | −0.56 |
| 5.80 | −0.51 | −0.51 |
| 5.90 | −0.36 | −0.37 |
| 6.00 | −0.05 | −0.10 |
| 6.10 | 0.38 | 0.27 |
| 6.20 | 0.74 | 0.59 |
| 6.30 | 0.86 | 0.75 |
| 6.40 | 0.83 | 0.79 |
| 6.50 | 0.81 | 0.83 |
| 6.60 | 0.85 | 0.89 |
| 6.70 | 0.79 | 0.85 |
| 6.80 | 0.52 | 0.63 |
| 6.90 | 0.12 | 0.28 |
| 7.00 | −0.22 | −0.04 |
| 7.10 | −0.39 | −0.25 |
| 7.20 | −0.39 | −0.29 |
| 7.30 | −0.27 | −0.18 |
| 7.40 | −0.09 | 0.02 |
| 7.50 | 0.08 | 0.22 |
| 7.60 | 0.16 | 0.32 |
| 7.70 | 0.13 | 0.27 |
| 7.80 | 0.01 | 0.09 |
| 7.90 | −0.12 | −0.14 |
| 8.00 | −0.23 | −0.35 |

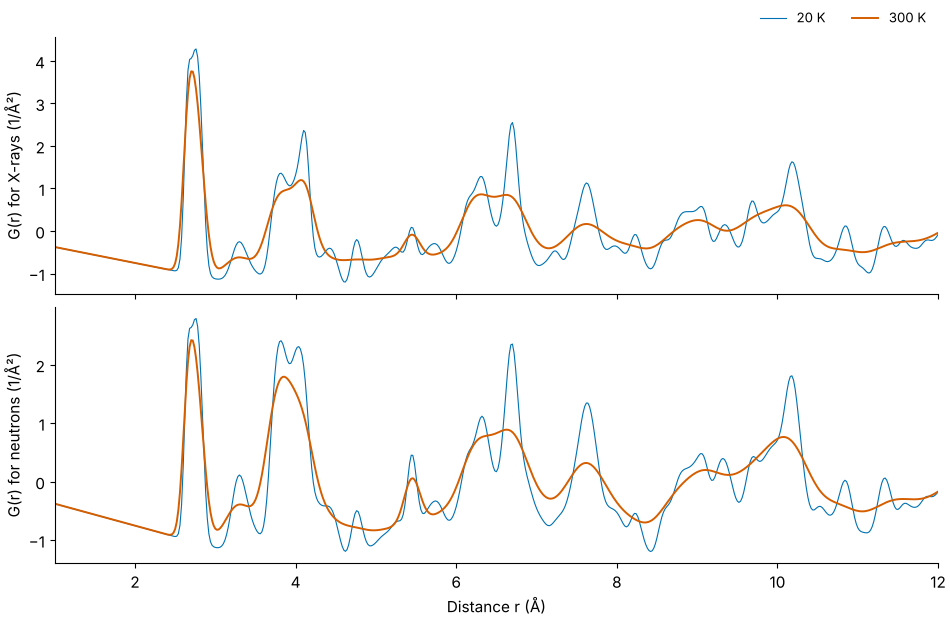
The reduced pair distribution function of S4 at 20 and 300 K, weighted for X-rays and for neutrons. The peaks' widths come from harmonic vibration alone, with no instrument's blur.

#### Kinetic energies and isotopes

An atom's kinetic energy K is half of its share of every mode's energy, and its mean force constant is its mass times its mean square angular frequency. K exceeds the classical 3kT/2 by an amount that, when hot, goes as the force constant over the mass, so among one element's sites the stiffest draws the heavy isotopes most. Modes too soft to count elsewhere are given their classical energy here. For a nominal isotope one unit heavier than the element's mean mass m, whether or not it has one, ln β = (K/kT − 3/2)/(m + 1), to first order in the mass. For the first site below at 300 K that is (39.439/25.852 − 1.5)/(39.10 + 1) = 0.64×10⁻³. Between two phases at equilibrium the difference of their 1000 ln β is the vibrational part of the fractionation, per thousand. In the heaviest elements the nucleus's size matters more.

| Element | Atoms | Nearest neighbour (Å) | K at 20 K (meV) | K at 300 K | K at 600 K | Force constant (N/m) | 1000 ln β at 300 K | At 600 K |
| --- | --- | --- | --- | --- | --- | --- | --- | --- |
| K | 2 | 3.252 | 8.438 | 39.439 | 77.888 | 21 | 0.64 | 0.16 |
| K | 2 | 3.222 | 8.936 | 39.531 | 77.934 | 23 | 0.73 | 0.18 |
| K | 2 | 3.293 | 8.754 | 39.491 | 77.914 | 22 | 0.69 | 0.17 |
| K | 2 | 3.273 | 9.275 | 39.576 | 77.956 | 25 | 0.77 | 0.19 |
| Br | 2 | 2.756 | 10.253 | 39.823 | 78.081 | 67 | 0.50 | 0.13 |
| Br | 2 | 2.745 | 10.272 | 39.830 | 78.085 | 67 | 0.50 | 0.13 |
| Br | 2 | 2.751 | 10.275 | 39.819 | 78.079 | 66 | 0.50 | 0.13 |
| Br | 2 | 2.762 | 10.167 | 39.793 | 78.066 | 65 | 0.49 | 0.12 |
| Br | 2 | 2.670 | 8.500 | 39.589 | 77.965 | 52 | 0.39 | 0.10 |
| Br | 2 | 2.667 | 8.630 | 39.599 | 77.969 | 52 | 0.39 | 0.10 |
| Br | 2 | 2.661 | 8.554 | 39.600 | 77.970 | 53 | 0.39 | 0.10 |
| Br | 2 | 2.669 | 8.412 | 39.571 | 77.955 | 51 | 0.38 | 0.10 |
| Br | 2 | 2.724 | 10.242 | 39.857 | 78.099 | 69 | 0.52 | 0.13 |
| Br | 2 | 2.731 | 10.260 | 39.853 | 78.097 | 69 | 0.51 | 0.13 |
| Br | 2 | 2.643 | 9.150 | 39.703 | 78.022 | 59 | 0.44 | 0.11 |
| Br | 2 | 2.726 | 10.213 | 39.845 | 78.093 | 68 | 0.51 | 0.13 |
| Br | 2 | 2.654 | 8.982 | 39.682 | 78.011 | 58 | 0.43 | 0.11 |
| Br | 2 | 2.728 | 10.337 | 39.869 | 78.105 | 70 | 0.52 | 0.13 |
| Br | 2 | 2.649 | 8.983 | 39.695 | 78.018 | 59 | 0.44 | 0.11 |
| Br | 2 | 2.642 | 9.139 | 39.703 | 78.022 | 59 | 0.44 | 0.11 |
| Lu | 2 | 2.642 | 10.094 | 39.918 | 78.131 | 160 | 0.25 | 0.06 |
| Lu | 2 | 2.643 | 10.111 | 39.921 | 78.133 | 160 | 0.25 | 0.06 |
| Lu | 2 | 2.654 | 10.054 | 39.905 | 78.124 | 158 | 0.25 | 0.06 |
| Lu | 2 | 2.649 | 10.035 | 39.903 | 78.123 | 158 | 0.25 | 0.06 |

### Limits

As a test, six supercells were drawn from the harmonic phonons' own distribution of displacements, with zero-point motion. This is the rms force that the harmonic constants miss in them, as a share of the whole, at the first of 100, 300 and 600 K where it passes 40%. A large share need not shift an element's mean frequency much.

| T (K) | All atoms of S4 | K | Br | Lu |
| --- | --- | --- | --- | --- |
| 300 | 35% | 55% | 34% | 29% |
| 600 | 52% | 74% | 51% | 36% |

The motion is harmonic, so the peaks are symmetric. These values have no error bar of their own. With the force constants interpolated between the supercell's own wave vectors, S4 has imaginary modes down to 0.19i THz, which are left out of any sum that meets them. At q = (0, −2/7, 1/7) in the conventional cell's reciprocal axes, interpolation gives 0.19i THz, and a supercell that holds that wave vector gives 0.19 THz. So that mode is an artefact of the interpolation. In S4 52% of the rms force at 600 K isn't harmonic, so its values at that temperature and above are rough. For K in S4 55% of the rms force isn't harmonic at 300 K, so that element's motion is rough from there. No separate long-range electric term is added to the phonons, so the splitting of longitudinal from transverse optical modes is missing at Γ and rough near it. The K–Br shell has no clear end, as the next distance after 3.698 Å is 3.911 Å.

## Optical properties of KLuBr4 in polymorph S4

It is one ordered structure, in space group P-1.

#### Set-up

The cell has 48 atoms, and these vectors in Å, which fix the axes x, y and z and all fractional coordinates: a₁ = (6.7204, 0.0000, 0.0000); a₂ = (3.1876, 13.9031, 0.0000); a₃ = (0.2967, 1.9465, 17.1346). The ground state is that of r²SCAN+rVV10 in VASP, at 600 eV on a 4×2×2 mesh, with 496 valence electrons.

```
       N       E                     dE             d eps       ncg     rms          rms(c)
DAV:   1    -0.880211568678E+03   -0.88021E+03   -0.90323E+00  8760   0.111E+01    0.261E+00
DAV:   2    -0.880229755274E+03   -0.18187E-01   -0.91054E-01 11775   0.564E+00    0.197E+00
DAV:   3    -0.880240721535E+03   -0.10966E-01   -0.19285E-01 12165   0.133E+00    0.934E-01
DAV:   4    -0.880248650857E+03   -0.79293E-02   -0.38474E-02 11625   0.949E-01    0.329E-01
DAV:   5    -0.880251537995E+03   -0.28871E-02   -0.80445E-03 11730   0.626E-01    0.172E-01
DAV:   6    -0.880252463657E+03   -0.92566E-03   -0.40632E-03 10920   0.232E-01    0.748E-02
DAV:   7    -0.880252741203E+03   -0.27755E-03   -0.78833E-04  9930   0.177E-01    0.210E-02
DAV:   8    -0.880252892433E+03   -0.15123E-03   -0.46457E-04  9270   0.770E-02    0.115E-02
DAV:   9    -0.880252912259E+03   -0.19826E-04   -0.88104E-05  7620   0.340E-02    0.610E-03
DAV:  10    -0.880252944527E+03   -0.32268E-04   -0.31581E-05  5640   0.213E-02    0.653E-03
DAV:  11    -0.880252959811E+03   -0.15283E-04   -0.67476E-06  4680   0.169E-02    0.389E-03
DAV:  12    -0.880252958722E+03    0.10880E-05   -0.39347E-06  4680   0.127E-02
   1 F= -.88025296E+03 E0= -.88025296E+03  d E =-.197380E-35
```

Its density was then held while many empty bands were found on other meshes. ε₂ is the sum of the squared dipoles of all the vertical transitions at each energy, broadened by Gaussians of 0.1 eV, since tetrahedra need too much memory in so large a cell. This treats electrons and holes as independent, so it has no excitons, no local fields and no transitions that need a phonon. These are the optical run's main settings.

```
ENCUT = 600
NBANDS = 684
ISMEAR = 0
SIGMA = 0.1
METAGGA = R2SCAN
LUSE_VDW = True
BPARAM = 11.95
CPARAM = 0.0093
ICHARG = 11
LOPTICS = True
OMEGAMAX = 120
NEDOS = 12001
CSHIFT = 1e-06
```

#### Convergence

On the 3×1×1 mesh VASP's real part begins with the static tensor:

```
  frequency dependent      REAL DIELECTRIC FUNCTION (independent particle, no local field effects) density-density
     E(ev)        X           Y           Z
    0.000000    3.392825    3.383642    3.431667
```

On the 4×2×2 mesh VASP's real part begins with the static tensor:

```
  frequency dependent      REAL DIELECTRIC FUNCTION (independent particle, no local field effects) density-density
     E(ev)        X           Y           Z
    0.000000    3.389678    3.371223    3.427115
```

| Mesh | Distinct points | Bands | Complete to (eV) | Least direct gap (eV) | ε₁(0) along x | Along y | Along z | Mean |
| --- | --- | --- | --- | --- | --- | --- | --- | --- |
| 3×1×1 | 2 | 720 | 24.83 | 4.788 | 3.393 | 3.383 | 3.431 | 3.403 |
| 4×2×2 | 12 | 720 | 24.75 | 4.764 | 3.389 | 3.371 | 3.427 | 3.396 |

A run is complete up to its top band's lowest level, measured from the valence top. VASP rounds the number of bands up to suit its processors, so two meshes can have unlike numbers. The finer mesh is the one used from here on. As a check, the static limit was also summed directly from the dipoles at the mesh's points, as ε = 1 + (8π e²/V) Σ w r²/ΔE, where r² is the squared dipole as a mean over x, y and z, with e² = 14.400 eV Å, V = 1600.96 Å³ and w each point's weight with its spins. That gives 3.396, against 3.396 from VASP. Up to 22 eV, where both runs are complete, this sum is 3.308 on the coarser mesh and 3.301 on the finer. The table shows how this sum and the oscillator strengths build up with the transitions' energy.

| Up to (eV) | ε₁(0) so far | Electrons' worth of strength |
| --- | --- | --- |
| 5 | 1.007 | 0.19 |
| 6 | 1.381 | 13.82 |
| 7 | 1.655 | 26.94 |
| 8 | 1.968 | 47.61 |
| 9 | 2.314 | 76.52 |
| 10 | 2.569 | 103.06 |
| 11 | 2.740 | 124.81 |
| 12 | 2.867 | 144.23 |
| 14 | 3.051 | 180.02 |
| 16 | 3.153 | 206.44 |
| 18 | 3.213 | 226.27 |
| 20 | 3.257 | 244.79 |
| 22 | 3.301 | 267.69 |
| 24 | 3.334 | 287.61 |
| 26 | 3.348 | 297.38 |
| 28 | 3.353 | 301.85 |
| 30 | 3.355 | 303.85 |
| all | 3.396 | 358.92 |

A complete set of bands would give about the cell's 496 electrons, so 137 are missing, all in transitions above 24.75 eV. One electron's strength at the energy ΔE adds (4π e² ħ²/mV)/ΔE² = 0.86 eV²/ΔE² to the static permittivity. So the permittivity here is too low, by at most 137 × 0.86/24.75² = 0.19, and by less as far as those transitions lie higher.

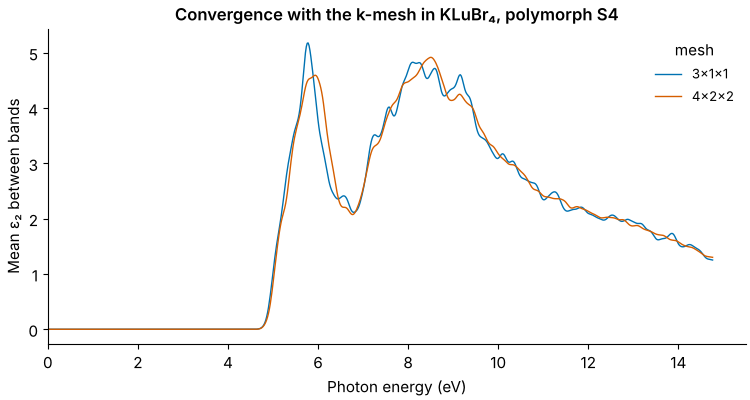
The mean ε₂ of transitions between bands on each k-mesh, as calculated, with no shift and no further smoothing.

#### The gap

The band edges were sought on the finer mesh and in a further run at the held density, at Γ and at the band edges' own points. These are VASP's levels in eV round the gap, where the edges and the least direct gap lie.

```
 k-point     2 :       0.0000    0.0000    0.0000
  band No.  band energies     occupation
    247      -0.8288      2.00000
    248      -0.7733      2.00000
    249       4.1653      0.00000
    250       4.1895      0.00000
 k-point     3 :       0.5000    0.0000    0.0000
  band No.  band energies     occupation
    247      -0.9181      2.00000
    248      -0.9111      2.00000
    249       3.8726      0.00000
    250       3.8975      0.00000
 k-point     1 :       0.5000    0.5000    0.5000
  band No.  band energies     occupation
    247      -0.9109      2.00000
    248      -0.8827      2.00000
    249       3.8812      0.00000
    250       3.8835      0.00000
```

So r²SCAN+rVV10 has the valence top at Γ and the conduction bottom at (0.5, 0, 0), and its gap is 3.8726 − (-0.7733) = 4.646 eV. The least direct gap is 4.764 eV, at (0.5, 0.5, 0.5).

A semilocal functional tends to make gaps too narrow, so the levels were calculated again in the hybrid HSE06. A gap needs fewer k-points than a spectrum does. It was run at 500 eV on a 2×1×1 mesh, with the band edges' own points added at no weight where the mesh lacks them. r²SCAN was run first with the same settings and no rVV10, to give the starting orbitals and a gap to compare with.

```
 k-point     1 :       0.0000    0.0000    0.0000
  band No.  band energies     occupation
    247      -0.8182      2.00000
    248      -0.7633      2.00000
    249       4.1971      0.00000
    250       4.2225      0.00000
 k-point     2 :       0.5000    0.0000    0.0000
  band No.  band energies     occupation
    247      -0.9067      2.00000
    248      -0.8997      2.00000
    249       3.9041      0.00000
    250       3.9300      0.00000
```

Its gap is 3.9041 − (-0.7633) = 4.667 eV, and its least direct gap among these few points 4.804 eV. The hybrid then took these settings and cycles.

```
ENCUT = 500
NBANDS = 300
GGA = PE
LHFCALC = True
HFSCREEN = 0.20787
PRECFOCK = Fast
```

```
       N       E                     dE             d eps       ncg     rms          rms(c)
DAV:   1    -0.237070983536E+03   -0.23707E+03   -0.69007E+00  1860   0.387E+01    0.383E+00
DAV:   2    -0.237355301746E+03   -0.28432E+00   -0.27735E+00  1560   0.407E+00    0.329E+00
DAV:   3    -0.237343643412E+03    0.11658E-01   -0.14381E-01  2220   0.151E+00    0.229E+00
DAV:   4    -0.237329071311E+03    0.14572E-01   -0.16924E-02  1620   0.590E-01    0.164E+00
DAV:   5    -0.237322149511E+03    0.69218E-02   -0.62635E-03  1350   0.318E-01    0.119E+00
DAV:   6    -0.237318720067E+03    0.34294E-02   -0.30137E-03   930   0.192E-01    0.880E-01
DAV:   7    -0.237316960500E+03    0.17596E-02   -0.20438E-03   990   0.162E-01    0.645E-01
DAV:   8    -0.237316088843E+03    0.87166E-03   -0.10793E-03   870   0.149E-01    0.476E-01
DAV:   9    -0.237315654936E+03    0.43391E-03   -0.86735E-04   780   0.147E-01
   1 F= -.23731565E+03 E0= -.23731565E+03  d E =-.100270E-25
```

These are its levels at every point that was run.

```
 k-point     1 :       0.0000    0.0000    0.0000
  band No.  band energies     occupation
    247      -1.2707      2.00000
    248      -1.2128      2.00000
    249       4.5142      0.00000
    250       4.5509      0.00000
 k-point     2 :       0.5000    0.0000    0.0000
  band No.  band energies     occupation
    247      -1.3632      2.00000
    248      -1.3568      2.00000
    249       4.2202      0.00000
    250       4.2389      0.00000
```

The valence top lies at Γ and the conduction bottom at (0.5, 0, 0), so the gap is 4.2202 − (-1.2128) = 5.433 eV. Among these points the least direct gap is 5.577 eV, at (0.5, 0, 0). At the same settings the hybrid thus changes the gap by +0.766 eV. Those settings, with no rVV10, a lower cutoff and fewer points, take the gap from r²SCAN+rVV10's 4.646 to 4.667 eV, which no error bar here covers. Against the gap of the spectrum's own bands, HSE06's lies 5.4330 − 4.6459 = 0.7871 eV higher. Moving all their empty levels up by that puts their least direct gap at 4.764 + 0.787 = 5.55 eV.

For an error bar both were run again on a 1×1×1 mesh. First r²SCAN, then HSE06:

```
 k-point     1 :       0.0000    0.0000    0.0000
  band No.  band energies     occupation
    247      -0.8177      2.00000
    248      -0.7641      2.00000
    249       4.1914      0.00000
    250       4.2168      0.00000
 k-point     2 :       0.5000    0.0000    0.0000
  band No.  band energies     occupation
    247      -0.9073      2.00000
    248      -0.9002      2.00000
    249       3.9012      0.00000
    250       3.9280      0.00000
```

```
 k-point     1 :       0.0000    0.0000    0.0000
  band No.  band energies     occupation
    247      -1.2814      2.00000
    248      -1.2314      2.00000
    249       4.5251      0.00000
    250       4.5512      0.00000
 k-point     2 :       0.5000    0.0000    0.0000
  band No.  band energies     occupation
    247      -1.3027      2.00000
    248      -1.2980      2.00000
    249       4.2046      0.00000
    250       4.2232      0.00000
```

Here the gaps are 3.9012 − (-0.7641) = 4.665 eV and 4.2046 − (-1.2314) = 5.436 eV, so the hybrid's change is +0.771 eV. HSE06's gaps on the two meshes differ by |5.4330 − 5.4360| = 0.0030 eV.

Heavy atoms' orbitals make up part of the band edges, so r²SCAN was also run with spinors and spin–orbit coupling, self-consistently on a 2×1×1 mesh with the band edges' own points added. These are the edges without the coupling, and then with it, where each level holds one electron.

```
 k-point     1 :       0.0000    0.0000    0.0000
  band No.  band energies     occupation
    247      -0.8183      2.00000
    248      -0.7634      2.00000
    249       4.1971      0.00000
    250       4.2225      0.00000
 k-point     2 :       0.5000    0.0000    0.0000
  band No.  band energies     occupation
    247      -0.9067      2.00000
    248      -0.8997      2.00000
    249       3.9041      0.00000
    250       3.9299      0.00000
```

```
 k-point     1 :       0.0000    0.0000    0.0000
  band No.  band energies     occupation
    493      -0.7654      1.00000
    494      -0.7654      1.00000
    495      -0.6700      1.00000
    496      -0.6700      1.00000
    497       4.1512      0.00000
    498       4.1512      0.00000
    499       4.1856      0.00000
    500       4.1856      0.00000
 k-point     2 :       0.5000    0.0000    0.0000
  band No.  band energies     occupation
    493      -0.8396      1.00000
    494      -0.8396      1.00000
    495      -0.8277      1.00000
    496      -0.8277      1.00000
    497       3.8794      0.00000
    498       3.8794      0.00000
    499       3.9071      0.00000
    500       3.9071      0.00000
```

The gap goes from 3.9041 − (-0.7634) = 4.668 eV to 3.8794 − (-0.6700) = 4.549 eV, a change of -0.118 eV. Added to HSE06's gap, that gives 5.31 eV. The spectrum below leaves the coupling out.

#### Which transitions are allowed

A transition's oscillator strength along an axis is f = ΔE |r|² / (ħ²/2m), with r the dipole between its two states, read from VASP's file WAVEDER. It is added up over degenerate levels, for one spin. ħ²/2m is 3.810 eV Å². Here and below, physical constants are CODATA's. V1 is the highest filled band and C1 the lowest empty one. Here a transition counts as allowed if f reaches 0.05 along some axis, as forbidden if it stays under 0.001, and as weak in between. These are the lowest at the points of the further run, among those from at most the 11 highest filled bands to at most the 7 lowest empty ones, with r²SCAN+rVV10's own energies.

At (0.5, 0.5, 0.5):

| ΔE (eV) | From | To | r² along x, y, z (Å²) | f along x | f along y | f along z | Kind |
| --- | --- | --- | --- | --- | --- | --- | --- |
| 4.764 | V1 (Br p 97%) | C1 (Lu d 79% and Br p 10%) | 0.0000, 0.0000, 0.0000 | 0.0000 | 0.0000 | 0.0000 | forbidden |
| 4.766 | V1 (Br p 97%) | C2 (Lu d 79% and Br p 10%) | 0.0006, 0.0071, 0.0000 | 0.0007 | 0.0089 | 0.0000 | weak |
| 4.792 | V2 (Br p 96%) | C1 (Lu d 79% and Br p 10%) | 0.0043, 0.0001, 0.0004 | 0.0054 | 0.0001 | 0.0005 | weak |
| 4.794 | V2 (Br p 96%) | C2 (Lu d 79% and Br p 10%) | 0.0000, 0.0000, 0.0000 | 0.0000 | 0.0000 | 0.0000 | forbidden |
| 4.811 | V1 (Br p 97%) | C3 (Lu d 79% and Br p 10%) | 0.0000, 0.0000, 0.0000 | 0.0000 | 0.0000 | 0.0000 | forbidden |
| 4.816 | V3 (Br p 97%) | C1 (Lu d 79% and Br p 10%) | 0.0063, 0.0024, 0.0014 | 0.0080 | 0.0030 | 0.0018 | weak |
| 4.818 | V3 (Br p 97%) | C2 (Lu d 79% and Br p 10%) | 0.0000, 0.0000, 0.0000 | 0.0000 | 0.0000 | 0.0000 | forbidden |
| 4.834 | V4 (Br p 97%) | C1 (Lu d 79% and Br p 10%) | 0.0000, 0.0000, 0.0000 | 0.0000 | 0.0000 | 0.0000 | forbidden |
| 4.836 | V1 (Br p 97%) | C4 (Lu d 79% and Br p 11%) | 0.0119, 0.0142, 0.0000 | 0.0151 | 0.0180 | 0.0000 | weak |
| 4.836 | V4 (Br p 97%) | C2 (Lu d 79% and Br p 10%) | 0.0004, 0.0273, 0.0021 | 0.0005 | 0.0347 | 0.0027 | weak |
| 4.839 | V2 (Br p 96%) | C3 (Lu d 79% and Br p 10%) | 0.0000, 0.0002, 0.0017 | 0.0000 | 0.0002 | 0.0021 | weak |
| 4.863 | V3 (Br p 97%) | C3 (Lu d 79% and Br p 10%) | 0.0009, 0.0000, 0.0046 | 0.0012 | 0.0001 | 0.0059 | weak |

At Γ:

| ΔE (eV) | From | To | r² along x, y, z (Å²) | f along x | f along y | f along z | Kind |
| --- | --- | --- | --- | --- | --- | --- | --- |
| 4.939 | V1 (Br p 95%) | C1 (Lu d 82%) | 0.0034, 0.0012, 0.0343 | 0.0044 | 0.0016 | 0.0445 | weak |
| 4.963 | V1 (Br p 95%) | C2 (Lu d 81%) | 0.0000, 0.0000, 0.0000 | 0.0000 | 0.0000 | 0.0000 | forbidden |
| 4.994 | V2 (Br p 97%) | C1 (Lu d 82%) | 0.0000, 0.0000, 0.0000 | 0.0000 | 0.0000 | 0.0000 | forbidden |
| 5.018 | V2 (Br p 97%) | C2 (Lu d 81%) | 0.0241, 0.0067, 0.0106 | 0.0317 | 0.0089 | 0.0140 | weak |
| 5.025 | V1 (Br p 95%) | C3 (Lu d 80%) | 0.2030, 0.0011, 0.0002 | 0.2677 | 0.0015 | 0.0002 | allowed |
| 5.037 | V1 (Br p 95%) | C4 (Lu d 81%) | 0.0000, 0.0000, 0.0000 | 0.0000 | 0.0000 | 0.0000 | forbidden |
| 5.044 | V1 (Br p 95%) | C5 (Lu d 83%) | 0.0107, 0.0190, 0.0075 | 0.0141 | 0.0252 | 0.0099 | weak |
| 5.056 | V3 (Br p 95%) | C1 (Lu d 82%) | 0.1719, 0.0048, 0.0175 | 0.2281 | 0.0064 | 0.0233 | allowed |
| 5.066 | V4 (Br p 97%) | C1 (Lu d 82%) | 0.0000, 0.0000, 0.0000 | 0.0000 | 0.0000 | 0.0000 | forbidden |
| 5.069 | V1 (Br p 95%) | C6 (Lu d 81%) | 0.0000, 0.0000, 0.0000 | 0.0000 | 0.0000 | 0.0000 | forbidden |
| 5.080 | V3 (Br p 95%) | C2 (Lu d 81%) | 0.0000, 0.0000, 0.0000 | 0.0000 | 0.0000 | 0.0000 | forbidden |
| 5.081 | V2 (Br p 97%) | C3 (Lu d 80%) | 0.0000, 0.0000, 0.0000 | 0.0000 | 0.0000 | 0.0000 | forbidden |

At (0.5, 0, 0):

| ΔE (eV) | From | To | r² along x, y, z (Å²) | f along x | f along y | f along z | Kind |
| --- | --- | --- | --- | --- | --- | --- | --- |
| 4.784 | V1 (Br p 97%) | C1 (Lu d 80%) | 0.0003, 0.0002, 0.0001 | 0.0003 | 0.0002 | 0.0001 | forbidden |
| 4.791 | V2 (Br p 96%) | C1 (Lu d 80%) | 0.0000, 0.0000, 0.0000 | 0.0000 | 0.0000 | 0.0000 | forbidden |
| 4.808 | V3 (Br p 96%) | C1 (Lu d 80%) | 0.0006, 0.0000, 0.0007 | 0.0008 | 0.0000 | 0.0009 | forbidden |
| 4.809 | V1 (Br p 97%) | C2 (Lu d 78% and Br p 11%) | 0.0016, 0.0049, 0.0086 | 0.0020 | 0.0062 | 0.0108 | weak |
| 4.816 | V2 (Br p 96%) | C2 (Lu d 78% and Br p 11%) | 0.0000, 0.0000, 0.0000 | 0.0000 | 0.0000 | 0.0000 | forbidden |
| 4.819 | V4 (Br p 98%) | C1 (Lu d 80%) | 0.0000, 0.0000, 0.0000 | 0.0000 | 0.0000 | 0.0000 | forbidden |
| 4.832 | V1 (Br p 97%) | C3 (Lu d 80%) | 0.0000, 0.0000, 0.0000 | 0.0000 | 0.0000 | 0.0000 | forbidden |
| 4.833 | V3 (Br p 96%) | C2 (Lu d 78% and Br p 11%) | 0.0032, 0.0027, 0.0076 | 0.0041 | 0.0034 | 0.0096 | weak |
| 4.839 | V2 (Br p 96%) | C3 (Lu d 80%) | 0.0347, 0.0105, 0.0058 | 0.0440 | 0.0133 | 0.0074 | weak |
| 4.844 | V4 (Br p 98%) | C2 (Lu d 78% and Br p 11%) | 0.0000, 0.0000, 0.0000 | 0.0000 | 0.0000 | 0.0000 | forbidden |
| 4.851 | V1 (Br p 97%) | C4 (Lu d 79% and Br p 11%) | 0.0000, 0.0000, 0.0000 | 0.0000 | 0.0000 | 0.0000 | forbidden |
| 4.856 | V3 (Br p 96%) | C3 (Lu d 80%) | 0.0000, 0.0000, 0.0000 | 0.0000 | 0.0000 | 0.0000 | forbidden |

The lowest transition, at (0.5, 0.5, 0.5), goes from Br p 97% to Lu d 79% and Br p 10%. It is forbidden. The lowest allowed one at the points listed lies 0.261 eV higher, at Γ.

#### The spectrum

These are rows of VASP's imaginary part, every 0.1 eV and then every 0.5, on the 4×2×2 mesh, from just under the gap, before any shift.

```
  frequency dependent IMAGINARY DIELECTRIC FUNCTION (independent particle, no local field effects) density-density
     E(ev)      X         Y         Z
    4.500000    0.000003    0.000003    0.000001
    4.600000    0.000389    0.000337    0.000117
    4.700000    0.011518    0.008919    0.004787
    4.800000    0.095217    0.067914    0.052643
    4.900000    0.340240    0.237659    0.292308
    5.000000    0.923643    0.629768    0.922344
    5.100000    1.729717    1.176628    1.642860
    5.200000    2.142405    1.713307    2.155973
    5.300000    2.594046    2.007378    2.499303
    5.400000    3.738032    2.264845    3.084446
    5.500000    4.533990    2.679091    3.415820
    5.600000    4.672726    3.197542    3.812675
    5.700000    4.741582    3.733371    4.417689
    5.800000    4.315200    4.416088    4.860223
    5.900000    3.727300    4.975009    5.074512
    6.000000    3.472015    4.961342    5.143869
    6.100000    2.975626    4.847154    4.744011
    6.200000    2.419650    4.243202    3.997945
    6.300000    2.135814    3.648570    3.402295
    6.400000    2.118881    2.882445    2.718638
    6.500000    2.073140    2.427424    2.259311
    6.600000    2.039569    2.514156    2.060159
    6.700000    2.081612    2.298000    1.971834
    6.800000    2.169605    2.123047    1.965833
    6.900000    2.416682    2.177997    2.176010
    7.000000    2.755641    2.240659    2.628576
    7.100000    3.316660    2.430063    3.020320
    7.200000    3.773063    2.697014    3.268741
    7.300000    3.875382    2.798747    3.358516
    7.400000    4.093251    2.978184    3.359171
    7.500000    4.286386    3.406838    3.548175
    7.600000    4.313301    3.799256    3.817953
    7.700000    4.219741    4.147231    3.932021
    7.800000    4.062946    4.460986    4.227870
    7.900000    4.277956    4.658903    4.391051
    8.000000    4.371378    4.688520    4.368894
    8.100000    4.395168    4.771689    4.457363
    8.200000    4.469030    4.752228    4.613368
    8.300000    4.715213    4.681674    4.883202
    8.400000    4.764688    4.861236    4.971876
    8.500000    4.812246    4.979426    4.955716
    8.600000    4.776049    4.925436    4.812625
    8.700000    4.696518    4.637781    4.575911
    8.800000    4.626736    4.355855    4.204472
    8.900000    4.152501    4.248909    4.133915
    9.000000    3.945034    4.174474    4.305909
    9.100000    4.004735    4.103778    4.561286
    9.200000    4.007604    4.131744    4.487793
    9.300000    3.956563    4.166413    4.192419
    9.400000    3.870660    4.065080    4.173018
    9.500000    3.734183    3.788277    4.069386
    9.600000    3.610909    3.565773    3.779363
    9.700000    3.439019    3.477796    3.591226
    9.800000    3.319316    3.328234    3.429131
    9.900000    3.195497    3.281100    3.407183
   10.000000    3.101298    3.184661    3.233140
   10.100000    3.024668    3.086694    3.167525
   10.200000    2.884592    3.067888    3.055047
   10.300000    2.873497    3.122663    2.923603
   10.400000    2.904950    3.066901    2.873042
   10.500000    2.883075    2.950177    2.744211
   10.600000    2.783897    2.851694    2.682289
   10.700000    2.574194    2.674005    2.652124
   10.800000    2.417292    2.591596    2.563832
   10.900000    2.434128    2.558619    2.476692
   11.000000    2.354132    2.467531    2.428677
   11.100000    2.334793    2.406471    2.432513
   11.200000    2.344015    2.392659    2.380357
   11.300000    2.372869    2.341286    2.374348
   11.400000    2.319306    2.340242    2.397121
   11.500000    2.264534    2.292241    2.335086
   11.600000    2.221307    2.200583    2.186504
   11.700000    2.260858    2.162970    2.209215
   11.800000    2.297111    2.137296    2.181309
   11.900000    2.235894    2.154868    2.119983
   12.000000    2.162075    2.084300    2.151360
   12.100000    2.166715    1.984348    2.123677
   12.200000    2.185192    1.948293    2.009690
   12.300000    2.162179    1.926165    1.942988
   12.400000    2.149128    1.947309    1.971836
   12.500000    2.132635    1.935890    2.013904
   12.600000    2.108478    1.878280    2.030375
   12.700000    2.006859    1.938148    1.998657
   12.800000    1.922513    2.008204    1.985520
   12.900000    1.858810    1.942945    1.889458
   13.000000    1.880670    1.911292    1.821772
   13.100000    1.860468    1.946930    1.811081
   13.200000    1.812252    1.921113    1.753409
   13.300000    1.804529    1.868650    1.709388
   13.400000    1.757878    1.816397    1.712632
   13.500000    1.640856    1.792841    1.725007
   13.600000    1.635786    1.789432    1.690191
   13.700000    1.705961    1.737838    1.615195
   13.800000    1.677205    1.653749    1.558683
   13.900000    1.646356    1.659447    1.526682
   14.000000    1.629578    1.617373    1.496351
   14.100000    1.600303    1.564427    1.423102
   14.200000    1.504950    1.555764    1.424109
   14.300000    1.428959    1.518858    1.485816
   14.400000    1.419818    1.447805    1.438161
   14.500000    1.400288    1.383235    1.361925
   14.600000    1.321497    1.307264    1.349529
   14.700000    1.285914    1.293309    1.357686
   15.000000    1.157045    1.220975    1.253576
   15.500000    0.977001    1.005697    0.979419
   16.000000    0.864444    0.923691    0.913270
   16.500000    0.819855    0.833977    0.810766
   17.000000    0.809576    0.842766    0.822605
   17.500000    0.722270    0.774619    0.730421
   18.000000    0.675868    0.703093    0.652654
   18.500000    0.663231    0.625128    0.676503
   19.000000    0.680354    0.644155    0.642797
   19.500000    0.741992    0.701178    0.648232
   20.000000    0.636143    0.659677    0.589795
   20.500000    0.631772    0.586296    0.610476
   21.000000    0.734865    0.705103    0.732745
   21.500000    0.882116    0.794845    0.852322
   22.000000    0.952270    0.894109    0.860705
   22.500000    0.655998    0.732828    0.689336
   23.000000    0.567418    0.574315    0.581002
   23.500000    0.469124    0.487786    0.504872
   24.000000    0.370151    0.399506    0.372886
```

Every transition under 30 eV was moved up by the 0.787 eV that brings the gap to HSE06's, with its dipole kept, and ε₁ was found again. That takes the mean static permittivity from 3.40 to 3.20, with principal values from 3.17 to 3.23.

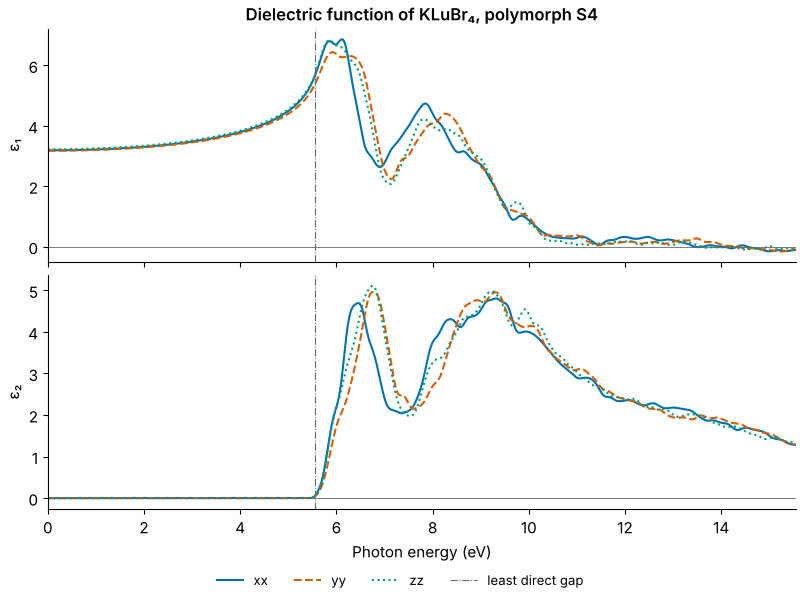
The real (top) and imaginary (bottom) diagonal parts of the dielectric tensor from independent transitions in r²SCAN+rVV10, moved up by 0.79 eV to HSE06's gap, smoothed by 0.05 eV.

The table gives the tensor that results, in the axes above, each value as a mean over 0.02 eV. The complex index is n + ik = √ε, the absorption coefficient is α = 4πk/λ, and the reflectance face on is |(√ε − 1)/(√ε + 1)|². In the table n, k and α are those of the mean of the tensor's diagonal, and R is the mean over its three principal polarisations.

| Energy (eV) | ε₁ xx | ε₁ yy | ε₁ zz | ε₁ xy | ε₁ xz | ε₁ yz | ε₂ xx | ε₂ yy | ε₂ zz | ε₂ xy | ε₂ xz | ε₂ yz | n | k | α (1/µm) | R (%) |
| --- | --- | --- | --- | --- | --- | --- | --- | --- | --- | --- | --- | --- | --- | --- | --- | --- |
| 0.0 | 3.19 | 3.18 | 3.22 | 0.00 | 0.01 | 0.01 | 0.00 | 0.00 | 0.00 | 0.00 | 0.00 | 0.00 | 1.788 | 0.000 | 0.00 | 8.0 |
| 0.5 | 3.20 | 3.18 | 3.23 | 0.00 | 0.01 | 0.01 | 0.00 | 0.00 | 0.00 | 0.00 | 0.00 | 0.00 | 1.790 | 0.000 | 0.00 | 8.0 |
| 1.0 | 3.22 | 3.20 | 3.25 | 0.00 | 0.01 | 0.01 | 0.00 | 0.00 | 0.00 | 0.00 | 0.00 | 0.00 | 1.796 | 0.000 | 0.00 | 8.1 |
| 1.5 | 3.25 | 3.24 | 3.29 | 0.00 | 0.01 | 0.01 | 0.00 | 0.00 | 0.00 | 0.00 | 0.00 | 0.00 | 1.805 | 0.000 | 0.00 | 8.2 |
| 2.0 | 3.31 | 3.29 | 3.34 | -0.01 | 0.01 | 0.01 | 0.00 | 0.00 | 0.00 | 0.00 | 0.00 | 0.00 | 1.820 | 0.000 | 0.00 | 8.5 |
| 2.5 | 3.38 | 3.36 | 3.42 | -0.01 | 0.01 | 0.01 | 0.00 | 0.00 | 0.00 | 0.00 | 0.00 | 0.00 | 1.840 | 0.000 | 0.00 | 8.7 |
| 3.0 | 3.48 | 3.45 | 3.52 | -0.01 | 0.01 | 0.01 | 0.00 | 0.00 | 0.00 | 0.00 | 0.00 | 0.00 | 1.866 | 0.000 | 0.00 | 9.1 |
| 3.5 | 3.61 | 3.58 | 3.65 | -0.01 | 0.01 | 0.01 | 0.00 | 0.00 | 0.00 | 0.00 | 0.00 | 0.00 | 1.901 | 0.000 | 0.00 | 9.7 |
| 4.0 | 3.79 | 3.76 | 3.84 | -0.01 | 0.01 | 0.01 | 0.00 | 0.00 | 0.00 | 0.00 | 0.00 | 0.00 | 1.949 | 0.000 | 0.00 | 10.4 |
| 4.5 | 4.06 | 4.01 | 4.11 | -0.01 | 0.02 | 0.01 | 0.00 | 0.00 | 0.00 | 0.00 | 0.00 | 0.00 | 2.015 | 0.000 | 0.00 | 11.3 |
| 4.6 | 4.13 | 4.07 | 4.18 | -0.01 | 0.02 | 0.01 | 0.00 | 0.00 | 0.00 | 0.00 | 0.00 | 0.00 | 2.032 | 0.000 | 0.00 | 11.6 |
| 4.7 | 4.21 | 4.14 | 4.26 | -0.01 | 0.02 | 0.01 | 0.00 | 0.00 | 0.00 | 0.00 | 0.00 | 0.00 | 2.050 | 0.000 | 0.00 | 11.8 |
| 4.8 | 4.29 | 4.22 | 4.34 | -0.02 | 0.02 | 0.01 | 0.00 | 0.00 | 0.00 | 0.00 | 0.00 | 0.00 | 2.070 | 0.000 | 0.00 | 12.1 |
| 4.9 | 4.38 | 4.30 | 4.44 | -0.02 | 0.03 | 0.01 | 0.00 | 0.00 | 0.00 | 0.00 | 0.00 | 0.00 | 2.092 | 0.000 | 0.00 | 12.5 |
| 5.0 | 4.49 | 4.40 | 4.54 | -0.02 | 0.03 | 0.01 | 0.00 | 0.00 | 0.00 | 0.00 | 0.00 | 0.00 | 2.116 | 0.000 | 0.00 | 12.8 |
| 5.1 | 4.61 | 4.51 | 4.67 | -0.02 | 0.03 | 0.01 | 0.00 | 0.00 | 0.00 | 0.00 | 0.00 | 0.00 | 2.144 | 0.000 | 0.00 | 13.2 |
| 5.2 | 4.75 | 4.63 | 4.81 | -0.02 | 0.04 | 0.00 | 0.00 | 0.00 | 0.00 | 0.00 | 0.00 | 0.00 | 2.175 | 0.000 | 0.00 | 13.7 |
| 5.3 | 4.93 | 4.78 | 4.98 | -0.02 | 0.04 | 0.00 | 0.00 | 0.00 | 0.00 | 0.00 | 0.00 | 0.00 | 2.213 | 0.000 | 0.00 | 14.2 |
| 5.4 | 5.14 | 4.97 | 5.19 | -0.02 | 0.05 | -0.01 | 0.00 | 0.00 | 0.00 | 0.00 | 0.00 | 0.00 | 2.258 | 0.000 | 0.00 | 14.9 |
| 5.5 | 5.44 | 5.21 | 5.47 | -0.02 | 0.07 | -0.02 | 0.00 | 0.00 | 0.00 | 0.00 | 0.00 | 0.00 | 2.318 | 0.000 | 0.00 | 15.8 |
| 5.6 | 5.85 | 5.54 | 5.88 | -0.03 | 0.09 | -0.06 | 0.11 | 0.08 | 0.07 | 0.02 | 0.01 | 0.00 | 2.399 | 0.018 | 1.04 | 16.9 |
| 5.7 | 6.36 | 5.93 | 6.44 | -0.05 | 0.13 | -0.12 | 0.39 | 0.28 | 0.35 | 0.04 | 0.05 | -0.07 | 2.499 | 0.068 | 3.94 | 18.4 |
| 5.8 | 6.81 | 6.30 | 6.82 | -0.13 | 0.15 | -0.08 | 1.03 | 0.70 | 1.02 | 0.04 | 0.11 | -0.21 | 2.584 | 0.177 | 10.43 | 19.7 |
| 5.9 | 6.79 | 6.47 | 6.83 | -0.17 | 0.12 | 0.05 | 1.81 | 1.25 | 1.72 | -0.07 | 0.25 | -0.28 | 2.606 | 0.306 | 18.28 | 20.4 |
| 6.0 | 6.64 | 6.38 | 6.63 | -0.08 | -0.10 | 0.23 | 2.17 | 1.77 | 2.19 | -0.15 | 0.28 | -0.28 | 2.590 | 0.395 | 24.02 | 20.6 |
| 6.1 | 6.93 | 6.25 | 6.64 | -0.03 | -0.15 | 0.36 | 2.71 | 2.03 | 2.57 | -0.11 | 0.09 | -0.17 | 2.612 | 0.467 | 28.86 | 21.2 |
| 6.2 | 6.70 | 6.30 | 6.43 | -0.01 | -0.08 | 0.49 | 3.90 | 2.33 | 3.13 | -0.10 | 0.08 | 0.02 | 2.614 | 0.597 | 37.49 | 22.1 |
| 6.3 | 5.68 | 6.32 | 6.18 | -0.05 | -0.15 | 0.42 | 4.58 | 2.74 | 3.47 | -0.07 | 0.07 | 0.34 | 2.559 | 0.702 | 44.85 | 22.4 |
| 6.4 | 4.84 | 6.26 | 6.02 | -0.04 | -0.15 | 0.09 | 4.67 | 3.25 | 3.87 | -0.17 | -0.05 | 0.44 | 2.514 | 0.782 | 50.72 | 22.6 |
| 6.5 | 4.03 | 6.07 | 5.67 | 0.06 | -0.02 | -0.09 | 4.73 | 3.82 | 4.49 | -0.10 | -0.13 | 0.25 | 2.457 | 0.885 | 58.28 | 23.1 |
| 6.6 | 3.19 | 5.66 | 5.00 | -0.05 | 0.13 | -0.05 | 4.20 | 4.51 | 4.89 | -0.05 | 0.00 | 0.15 | 2.354 | 0.963 | 64.42 | 22.8 |
| 6.7 | 3.06 | 4.80 | 4.30 | -0.10 | 0.04 | -0.03 | 3.71 | 4.97 | 5.09 | -0.24 | 0.13 | 0.15 | 2.256 | 1.017 | 69.05 | 22.3 |
| 6.8 | 2.76 | 3.97 | 3.43 | 0.14 | -0.03 | -0.10 | 3.42 | 4.96 | 5.13 | -0.29 | 0.10 | 0.18 | 2.124 | 1.060 | 73.05 | 21.8 |
| 6.9 | 2.60 | 3.13 | 2.56 | 0.19 | -0.03 | -0.16 | 2.90 | 4.82 | 4.66 | -0.16 | 0.11 | 0.01 | 1.966 | 1.050 | 73.40 | 20.4 |
| 7.0 | 2.75 | 2.49 | 2.19 | 0.20 | -0.11 | 0.02 | 2.37 | 4.16 | 3.92 | -0.13 | 0.13 | -0.04 | 1.837 | 0.947 | 67.20 | 18.0 |
| 7.1 | 3.12 | 2.25 | 2.04 | 0.24 | -0.17 | 0.04 | 2.13 | 3.55 | 3.31 | -0.07 | 0.06 | 0.09 | 1.783 | 0.841 | 60.49 | 16.1 |
| 7.2 | 3.35 | 2.26 | 2.15 | 0.24 | -0.16 | -0.03 | 2.12 | 2.79 | 2.64 | -0.03 | -0.01 | 0.09 | 1.760 | 0.715 | 52.17 | 13.8 |
| 7.3 | 3.51 | 2.77 | 2.53 | 0.27 | -0.14 | -0.05 | 2.05 | 2.43 | 2.22 | 0.05 | -0.03 | 0.08 | 1.821 | 0.613 | 45.35 | 12.8 |
| 7.4 | 3.77 | 2.93 | 2.92 | 0.23 | -0.13 | -0.09 | 2.05 | 2.51 | 2.05 | 0.17 | -0.08 | 0.04 | 1.884 | 0.584 | 43.83 | 13.0 |
| 7.5 | 3.97 | 2.97 | 3.27 | 0.09 | -0.08 | -0.04 | 2.09 | 2.26 | 1.97 | 0.21 | -0.13 | -0.03 | 1.924 | 0.548 | 41.63 | 13.1 |
| 7.6 | 4.26 | 3.32 | 3.67 | 0.00 | 0.02 | -0.02 | 2.20 | 2.12 | 1.99 | 0.14 | -0.12 | 0.01 | 2.006 | 0.524 | 40.39 | 13.8 |
| 7.7 | 4.51 | 3.56 | 4.08 | 0.00 | 0.05 | -0.02 | 2.46 | 2.19 | 2.23 | 0.07 | -0.02 | -0.04 | 2.086 | 0.549 | 42.85 | 15.1 |
| 7.8 | 4.73 | 3.80 | 4.25 | 0.03 | -0.04 | 0.08 | 2.81 | 2.27 | 2.68 | 0.06 | 0.04 | -0.06 | 2.150 | 0.601 | 47.55 | 16.3 |
| 7.9 | 4.74 | 4.02 | 4.18 | 0.04 | -0.07 | 0.18 | 3.39 | 2.46 | 3.06 | 0.05 | -0.07 | 0.06 | 2.185 | 0.680 | 54.42 | 17.5 |
| 8.0 | 4.38 | 4.07 | 4.00 | 0.09 | 0.04 | 0.08 | 3.79 | 2.72 | 3.28 | 0.12 | -0.06 | 0.22 | 2.172 | 0.751 | 60.92 | 18.2 |
| 8.1 | 4.15 | 4.13 | 3.86 | -0.03 | -0.02 | -0.04 | 3.88 | 2.80 | 3.36 | 0.17 | 0.02 | 0.19 | 2.156 | 0.776 | 63.72 | 18.4 |
| 8.2 | 4.01 | 4.37 | 3.86 | -0.07 | -0.04 | -0.06 | 4.13 | 3.03 | 3.38 | 0.07 | -0.05 | 0.16 | 2.175 | 0.807 | 67.09 | 19.0 |
| 8.3 | 3.66 | 4.41 | 3.92 | -0.04 | -0.01 | -0.13 | 4.30 | 3.47 | 3.59 | 0.06 | -0.06 | 0.17 | 2.180 | 0.869 | 73.08 | 19.9 |
| 8.4 | 3.36 | 4.31 | 3.81 | -0.10 | 0.04 | -0.19 | 4.32 | 3.84 | 3.83 | 0.07 | -0.09 | 0.09 | 2.163 | 0.924 | 78.67 | 20.4 |
| 8.5 | 3.10 | 4.12 | 3.73 | -0.13 | 0.13 | -0.16 | 4.19 | 4.18 | 3.96 | -0.04 | 0.01 | 0.03 | 2.138 | 0.962 | 82.87 | 20.7 |
| 8.6 | 3.16 | 3.84 | 3.61 | 0.00 | 0.00 | -0.13 | 4.07 | 4.49 | 4.28 | -0.12 | 0.13 | 0.04 | 2.132 | 1.004 | 87.54 | 21.2 |
| 8.7 | 3.13 | 3.46 | 3.25 | 0.09 | -0.08 | -0.24 | 4.31 | 4.66 | 4.37 | 0.02 | 0.00 | 0.06 | 2.099 | 1.060 | 93.44 | 21.7 |
| 8.8 | 2.90 | 3.19 | 3.14 | -0.07 | 0.01 | -0.30 | 4.37 | 4.70 | 4.38 | 0.08 | -0.03 | -0.19 | 2.063 | 1.086 | 96.91 | 21.9 |
| 8.9 | 2.81 | 2.91 | 3.02 | -0.12 | 0.01 | -0.06 | 4.40 | 4.77 | 4.47 | -0.13 | 0.04 | -0.28 | 2.039 | 1.115 | 100.58 | 22.1 |
| 9.0 | 2.74 | 2.63 | 2.94 | 0.12 | -0.03 | 0.05 | 4.51 | 4.74 | 4.64 | -0.19 | 0.04 | -0.19 | 2.021 | 1.145 | 104.48 | 22.6 |
| 9.1 | 2.52 | 2.53 | 2.66 | 0.18 | -0.06 | 0.10 | 4.74 | 4.71 | 4.88 | 0.00 | 0.01 | -0.11 | 2.000 | 1.195 | 110.21 | 23.3 |
| 9.2 | 2.21 | 2.35 | 2.29 | 0.17 | -0.01 | 0.11 | 4.75 | 4.88 | 4.99 | 0.04 | -0.04 | -0.02 | 1.958 | 1.245 | 116.14 | 24.0 |
| 9.3 | 1.96 | 1.99 | 1.87 | 0.13 | 0.04 | 0.00 | 4.82 | 4.98 | 4.95 | 0.17 | 0.02 | 0.02 | 1.901 | 1.293 | 121.91 | 24.6 |
| 9.4 | 1.62 | 1.56 | 1.56 | -0.01 | 0.00 | 0.03 | 4.76 | 4.91 | 4.79 | 0.19 | 0.10 | -0.09 | 1.823 | 1.322 | 125.91 | 24.9 |
| 9.5 | 1.40 | 1.23 | 1.27 | -0.10 | -0.16 | 0.10 | 4.70 | 4.59 | 4.53 | 0.08 | 0.07 | -0.02 | 1.745 | 1.320 | 127.13 | 24.8 |
| 9.6 | 0.97 | 1.21 | 1.28 | -0.03 | -0.12 | 0.05 | 4.57 | 4.32 | 4.17 | -0.01 | -0.07 | 0.01 | 1.682 | 1.295 | 125.96 | 24.1 |
| 9.7 | 0.86 | 1.19 | 1.48 | 0.02 | -0.08 | 0.06 | 4.09 | 4.24 | 4.15 | 0.01 | -0.07 | 0.00 | 1.658 | 1.254 | 123.26 | 23.3 |
| 9.8 | 1.03 | 1.10 | 1.48 | 0.07 | 0.00 | 0.04 | 3.96 | 4.16 | 4.33 | 0.02 | -0.09 | 0.00 | 1.662 | 1.248 | 123.99 | 23.1 |
| 9.9 | 1.01 | 1.08 | 1.22 | 0.08 | -0.01 | 0.11 | 4.01 | 4.11 | 4.59 | 0.11 | 0.02 | -0.02 | 1.656 | 1.280 | 128.40 | 23.8 |
| 10.0 | 0.88 | 0.98 | 0.74 | -0.01 | -0.15 | 0.14 | 4.00 | 4.14 | 4.44 | 0.15 | -0.04 | 0.10 | 1.605 | 1.307 | 132.47 | 24.4 |
| 10.1 | 0.73 | 0.78 | 0.67 | -0.04 | -0.06 | 0.05 | 3.94 | 4.15 | 4.17 | 0.13 | -0.19 | 0.17 | 1.562 | 1.309 | 133.99 | 24.5 |
| 10.2 | 0.59 | 0.52 | 0.58 | -0.09 | 0.07 | 0.00 | 3.85 | 4.04 | 4.18 | 0.12 | -0.14 | 0.15 | 1.520 | 1.323 | 136.82 | 24.9 |
| 10.3 | 0.47 | 0.34 | 0.28 | -0.10 | 0.11 | -0.07 | 3.71 | 3.74 | 4.03 | 0.08 | -0.07 | 0.17 | 1.451 | 1.319 | 137.75 | 25.1 |
| 10.4 | 0.38 | 0.41 | 0.21 | -0.13 | 0.10 | -0.12 | 3.59 | 3.55 | 3.74 | 0.06 | 0.03 | 0.08 | 1.409 | 1.286 | 135.59 | 24.4 |
| 10.5 | 0.32 | 0.35 | 0.18 | -0.15 | 0.01 | -0.09 | 3.43 | 3.46 | 3.58 | 0.00 | 0.05 | 0.06 | 1.376 | 1.268 | 134.97 | 24.1 |
| 10.6 | 0.30 | 0.38 | 0.21 | -0.10 | -0.03 | -0.09 | 3.30 | 3.33 | 3.43 | -0.09 | 0.03 | 0.05 | 1.353 | 1.239 | 133.07 | 23.5 |
| 10.7 | 0.29 | 0.35 | 0.16 | 0.01 | -0.06 | -0.12 | 3.19 | 3.27 | 3.40 | -0.06 | -0.02 | 0.05 | 1.334 | 1.231 | 133.48 | 23.4 |
| 10.8 | 0.28 | 0.33 | 0.10 | -0.01 | -0.02 | -0.12 | 3.09 | 3.17 | 3.22 | 0.03 | -0.04 | 0.01 | 1.305 | 1.211 | 132.51 | 23.0 |
| 10.9 | 0.26 | 0.35 | 0.13 | -0.06 | -0.03 | -0.13 | 3.00 | 3.07 | 3.16 | 0.04 | -0.02 | 0.02 | 1.291 | 1.192 | 131.69 | 22.6 |
| 11.0 | 0.29 | 0.40 | 0.05 | -0.11 | -0.05 | -0.19 | 2.88 | 3.09 | 3.04 | 0.00 | -0.06 | -0.03 | 1.276 | 1.176 | 131.08 | 22.3 |
| 11.1 | 0.36 | 0.30 | 0.09 | -0.08 | 0.00 | -0.16 | 2.89 | 3.12 | 2.92 | -0.08 | -0.09 | -0.14 | 1.272 | 1.170 | 131.65 | 22.2 |
| 11.2 | 0.30 | 0.18 | 0.06 | 0.00 | 0.02 | -0.09 | 2.90 | 3.04 | 2.85 | -0.08 | -0.06 | -0.17 | 1.249 | 1.174 | 133.29 | 22.4 |
| 11.3 | 0.20 | 0.13 | 0.08 | 0.02 | 0.03 | -0.02 | 2.87 | 2.94 | 2.73 | -0.01 | -0.06 | -0.19 | 1.222 | 1.166 | 133.51 | 22.4 |
| 11.4 | 0.08 | 0.04 | 0.11 | -0.03 | 0.04 | 0.05 | 2.76 | 2.83 | 2.68 | 0.00 | -0.03 | -0.18 | 1.191 | 1.158 | 133.75 | 22.4 |
| 11.5 | 0.05 | 0.05 | 0.10 | -0.02 | 0.00 | 0.13 | 2.54 | 2.65 | 2.65 | -0.03 | -0.03 | -0.15 | 1.157 | 1.128 | 131.50 | 21.9 |
| 11.6 | 0.19 | 0.12 | 0.08 | -0.01 | 0.01 | 0.17 | 2.42 | 2.60 | 2.55 | -0.01 | -0.07 | -0.07 | 1.153 | 1.095 | 128.73 | 21.0 |
| 11.7 | 0.22 | 0.10 | 0.10 | -0.03 | 0.04 | 0.15 | 2.44 | 2.55 | 2.46 | 0.00 | -0.06 | 0.02 | 1.146 | 1.084 | 128.51 | 20.7 |
| 11.8 | 0.23 | 0.11 | 0.17 | -0.03 | 0.07 | 0.12 | 2.34 | 2.45 | 2.43 | -0.03 | -0.04 | 0.05 | 1.137 | 1.059 | 126.62 | 20.1 |
| 11.9 | 0.31 | 0.15 | 0.16 | 0.00 | 0.05 | 0.09 | 2.33 | 2.40 | 2.43 | -0.02 | 0.00 | 0.09 | 1.142 | 1.047 | 126.26 | 19.7 |
| 12.0 | 0.33 | 0.15 | 0.16 | -0.03 | 0.02 | 0.05 | 2.35 | 2.38 | 2.37 | 0.02 | -0.03 | 0.09 | 1.139 | 1.040 | 126.45 | 19.5 |
| 12.1 | 0.29 | 0.16 | 0.20 | -0.06 | 0.07 | 0.04 | 2.37 | 2.33 | 2.38 | -0.02 | -0.05 | 0.11 | 1.138 | 1.038 | 127.27 | 19.4 |
| 12.2 | 0.26 | 0.16 | 0.14 | -0.02 | 0.07 | -0.02 | 2.31 | 2.34 | 2.40 | -0.06 | -0.01 | 0.11 | 1.127 | 1.042 | 128.87 | 19.7 |
| 12.3 | 0.27 | 0.10 | 0.05 | 0.01 | 0.06 | -0.04 | 2.26 | 2.29 | 2.32 | -0.02 | -0.01 | 0.08 | 1.102 | 1.038 | 129.36 | 19.8 |
| 12.4 | 0.31 | 0.11 | 0.10 | -0.02 | 0.08 | -0.05 | 2.22 | 2.19 | 2.18 | 0.00 | -0.02 | 0.06 | 1.090 | 1.008 | 126.68 | 19.1 |
| 12.5 | 0.33 | 0.15 | 0.15 | -0.06 | 0.10 | -0.05 | 2.27 | 2.15 | 2.22 | -0.03 | 0.01 | 0.04 | 1.103 | 1.003 | 127.10 | 18.8 |
| 12.6 | 0.26 | 0.17 | 0.09 | -0.03 | 0.10 | -0.05 | 2.29 | 2.14 | 2.17 | -0.07 | 0.04 | 0.03 | 1.091 | 1.009 | 128.79 | 19.1 |
| 12.7 | 0.20 | 0.14 | 0.14 | 0.01 | 0.08 | -0.03 | 2.23 | 2.15 | 2.12 | -0.07 | 0.09 | 0.03 | 1.080 | 1.003 | 129.15 | 19.0 |
| 12.8 | 0.22 | 0.08 | 0.13 | 0.02 | 0.00 | -0.04 | 2.16 | 2.07 | 2.15 | -0.03 | 0.10 | 0.03 | 1.066 | 0.997 | 129.40 | 19.0 |
| 12.9 | 0.25 | 0.12 | 0.05 | -0.02 | -0.03 | -0.05 | 2.17 | 1.98 | 2.11 | -0.04 | 0.04 | 0.04 | 1.056 | 0.988 | 129.19 | 18.9 |
| 13.0 | 0.21 | 0.16 | 0.04 | 0.00 | 0.02 | -0.07 | 2.18 | 1.94 | 1.99 | -0.06 | -0.01 | 0.02 | 1.045 | 0.976 | 128.56 | 18.6 |
| 13.1 | 0.17 | 0.21 | 0.13 | 0.01 | 0.06 | -0.07 | 2.17 | 1.93 | 1.95 | -0.05 | 0.05 | 0.00 | 1.047 | 0.962 | 127.71 | 18.1 |
| 13.2 | 0.13 | 0.22 | 0.17 | 0.02 | 0.01 | -0.06 | 2.15 | 1.95 | 1.98 | -0.06 | 0.06 | -0.02 | 1.050 | 0.964 | 129.03 | 18.2 |
| 13.3 | 0.10 | 0.19 | 0.16 | 0.03 | 0.00 | -0.03 | 2.13 | 1.92 | 2.01 | -0.05 | 0.05 | -0.01 | 1.043 | 0.968 | 130.51 | 18.4 |
| 13.4 | 0.02 | 0.24 | 0.10 | 0.04 | -0.01 | -0.05 | 2.10 | 1.88 | 2.03 | -0.06 | 0.04 | 0.00 | 1.032 | 0.971 | 131.86 | 18.6 |
| 13.5 | -0.02 | 0.29 | 0.06 | 0.08 | -0.02 | -0.05 | 1.99 | 1.95 | 2.00 | -0.05 | 0.04 | -0.02 | 1.023 | 0.968 | 132.41 | 18.7 |
| 13.6 | -0.01 | 0.20 | 0.00 | 0.10 | -0.01 | -0.04 | 1.91 | 2.00 | 1.98 | 0.02 | 0.01 | -0.02 | 1.007 | 0.976 | 134.58 | 19.2 |
| 13.7 | 0.04 | 0.14 | -0.05 | 0.04 | 0.00 | -0.06 | 1.86 | 1.93 | 1.88 | 0.06 | 0.01 | -0.01 | 0.983 | 0.961 | 133.41 | 19.1 |
| 13.8 | 0.05 | 0.17 | -0.01 | 0.01 | 0.02 | -0.07 | 1.88 | 1.91 | 1.82 | 0.01 | 0.03 | -0.05 | 0.985 | 0.949 | 132.75 | 18.7 |
| 13.9 | 0.01 | 0.13 | -0.02 | 0.03 | 0.00 | -0.04 | 1.86 | 1.95 | 1.81 | 0.02 | 0.04 | -0.07 | 0.977 | 0.957 | 134.84 | 19.1 |
| 14.0 | 0.01 | 0.06 | -0.03 | 0.00 | 0.00 | -0.03 | 1.81 | 1.91 | 1.74 | 0.03 | 0.04 | -0.06 | 0.957 | 0.951 | 135.01 | 19.2 |
| 14.1 | -0.01 | 0.03 | 0.00 | -0.02 | -0.01 | -0.02 | 1.80 | 1.86 | 1.71 | 0.03 | 0.06 | -0.08 | 0.948 | 0.944 | 134.88 | 19.1 |
| 14.2 | -0.07 | 0.03 | 0.02 | -0.04 | -0.05 | 0.01 | 1.74 | 1.81 | 1.72 | -0.02 | 0.07 | -0.09 | 0.935 | 0.940 | 135.33 | 19.2 |
| 14.3 | -0.03 | 0.02 | -0.02 | 0.01 | -0.08 | 0.05 | 1.63 | 1.80 | 1.73 | -0.05 | 0.02 | -0.06 | 0.924 | 0.930 | 134.83 | 19.1 |
| 14.4 | 0.06 | -0.02 | -0.08 | 0.05 | -0.05 | 0.02 | 1.65 | 1.79 | 1.68 | -0.02 | -0.01 | -0.03 | 0.919 | 0.927 | 135.32 | 19.1 |
| 14.5 | 0.03 | -0.08 | -0.09 | 0.05 | -0.03 | 0.01 | 1.71 | 1.72 | 1.60 | 0.03 | 0.00 | -0.06 | 0.903 | 0.929 | 136.57 | 19.5 |
| 14.6 | -0.03 | -0.05 | -0.07 | 0.00 | -0.06 | 0.05 | 1.67 | 1.65 | 1.55 | 0.05 | 0.00 | -0.06 | 0.887 | 0.916 | 135.52 | 19.4 |
| 14.7 | -0.04 | -0.05 | -0.06 | -0.02 | -0.05 | 0.07 | 1.64 | 1.66 | 1.53 | 0.00 | -0.02 | -0.04 | 0.882 | 0.911 | 135.81 | 19.3 |
| 14.8 | -0.07 | -0.09 | -0.08 | 0.00 | -0.05 | 0.07 | 1.62 | 1.61 | 1.49 | -0.01 | -0.02 | -0.02 | 0.864 | 0.911 | 136.58 | 19.7 |
| 14.9 | -0.13 | -0.08 | -0.04 | 0.01 | -0.05 | 0.08 | 1.59 | 1.56 | 1.41 | -0.01 | -0.03 | 0.00 | 0.849 | 0.897 | 135.43 | 19.6 |
| 15.0 | -0.16 | -0.10 | 0.03 | 0.02 | -0.05 | 0.07 | 1.49 | 1.56 | 1.43 | 0.01 | -0.06 | 0.04 | 0.842 | 0.887 | 134.90 | 19.5 |
| 15.1 | -0.13 | -0.14 | -0.02 | -0.02 | -0.01 | 0.04 | 1.43 | 1.51 | 1.49 | 0.02 | -0.08 | 0.06 | 0.832 | 0.887 | 135.77 | 19.7 |
| 15.2 | -0.11 | -0.16 | -0.09 | -0.02 | 0.02 | 0.03 | 1.42 | 1.44 | 1.43 | -0.02 | -0.07 | 0.06 | 0.812 | 0.881 | 135.69 | 20.0 |
| 15.3 | -0.14 | -0.16 | -0.07 | 0.00 | 0.04 | 0.01 | 1.39 | 1.37 | 1.36 | -0.03 | -0.05 | 0.07 | 0.792 | 0.867 | 134.42 | 20.1 |
| 15.4 | -0.14 | -0.12 | -0.04 | 0.01 | 0.05 | -0.01 | 1.31 | 1.30 | 1.35 | -0.04 | -0.03 | 0.06 | 0.783 | 0.844 | 131.79 | 19.5 |
| 15.5 | -0.11 | -0.08 | -0.07 | 0.05 | 0.04 | -0.02 | 1.28 | 1.29 | 1.35 | -0.03 | -0.02 | 0.06 | 0.783 | 0.836 | 131.34 | 19.2 |
| 16.0 | -0.08 | -0.07 | -0.12 | 0.02 | 0.01 | -0.06 | 1.08 | 1.08 | 1.12 | 0.01 | 0.01 | -0.02 | 0.709 | 0.771 | 125.00 | 19.4 |
| 16.5 | 0.02 | 0.02 | 0.03 | 0.04 | 0.01 | -0.02 | 0.92 | 0.97 | 0.95 | 0.01 | 0.03 | -0.03 | 0.697 | 0.680 | 113.77 | 16.6 |
| 17.0 | 0.15 | 0.11 | 0.08 | 0.02 | -0.02 | 0.00 | 0.83 | 0.87 | 0.88 | 0.03 | 0.01 | -0.03 | 0.698 | 0.614 | 105.79 | 14.4 |
| 17.5 | 0.22 | 0.20 | 0.18 | -0.01 | -0.02 | 0.02 | 0.84 | 0.86 | 0.83 | 0.05 | 0.00 | -0.02 | 0.730 | 0.577 | 102.29 | 12.2 |
| 18.0 | 0.22 | 0.21 | 0.20 | 0.00 | 0.02 | 0.03 | 0.74 | 0.82 | 0.77 | 0.00 | 0.01 | 0.01 | 0.710 | 0.546 | 99.67 | 11.9 |
| 18.5 | 0.28 | 0.21 | 0.23 | 0.00 | 0.00 | -0.01 | 0.71 | 0.72 | 0.72 | 0.02 | 0.00 | 0.03 | 0.706 | 0.509 | 95.36 | 10.9 |
| 19.0 | 0.37 | 0.28 | 0.36 | -0.01 | 0.00 | 0.00 | 0.69 | 0.68 | 0.63 | 0.01 | -0.01 | 0.01 | 0.735 | 0.453 | 87.19 | 8.6 |
| 19.5 | 0.46 | 0.39 | 0.37 | -0.01 | 0.02 | -0.03 | 0.69 | 0.67 | 0.66 | 0.00 | 0.01 | 0.00 | 0.772 | 0.437 | 86.37 | 7.4 |
| 20.0 | 0.48 | 0.43 | 0.40 | 0.00 | -0.02 | -0.05 | 0.70 | 0.66 | 0.63 | 0.00 | -0.01 | -0.03 | 0.783 | 0.421 | 85.40 | 6.8 |
| 20.5 | 0.39 | 0.40 | 0.42 | -0.03 | 0.00 | 0.03 | 0.68 | 0.62 | 0.59 | 0.01 | -0.01 | -0.05 | 0.760 | 0.415 | 86.32 | 7.0 |
| 21.0 | 0.47 | 0.44 | 0.50 | 0.00 | 0.01 | 0.03 | 0.63 | 0.62 | 0.62 | 0.00 | -0.02 | -0.02 | 0.790 | 0.392 | 83.47 | 5.9 |
| 21.5 | 0.57 | 0.54 | 0.57 | -0.02 | 0.02 | 0.03 | 0.63 | 0.63 | 0.65 | -0.01 | 0.02 | 0.03 | 0.838 | 0.379 | 82.65 | 4.9 |
| 22.0 | 0.58 | 0.53 | 0.54 | -0.03 | -0.01 | 0.02 | 0.75 | 0.73 | 0.79 | -0.03 | 0.01 | 0.05 | 0.862 | 0.439 | 97.85 | 5.8 |
| 22.5 | 0.42 | 0.46 | 0.38 | -0.03 | 0.00 | -0.04 | 1.00 | 0.85 | 0.85 | -0.05 | 0.02 | 0.02 | 0.841 | 0.535 | 122.08 | 8.5 |
| 23.0 | 0.11 | 0.22 | 0.17 | 0.03 | 0.01 | -0.02 | 0.80 | 0.79 | 0.74 | 0.01 | 0.00 | -0.02 | 0.695 | 0.561 | 130.70 | 12.9 |
| 23.5 | 0.14 | 0.14 | 0.17 | 0.00 | -0.02 | 0.01 | 0.59 | 0.62 | 0.64 | 0.01 | -0.01 | -0.03 | 0.625 | 0.492 | 117.11 | 13.3 |
| 24.0 | 0.14 | 0.18 | 0.16 | 0.01 | 0.01 | 0.01 | 0.48 | 0.51 | 0.53 | -0.01 | 0.01 | -0.01 | 0.588 | 0.432 | 105.09 | 13.2 |
| 24.5 | 0.18 | 0.17 | 0.15 | 0.00 | -0.02 | 0.04 | 0.43 | 0.45 | 0.44 | 0.00 | -0.02 | 0.01 | 0.564 | 0.391 | 97.14 | 13.3 |
| 25.0 | 0.21 | 0.18 | 0.22 | 0.00 | 0.01 | 0.01 | 0.36 | 0.34 | 0.35 | -0.01 | 0.00 | 0.01 | 0.554 | 0.319 | 80.93 | 12.0 |

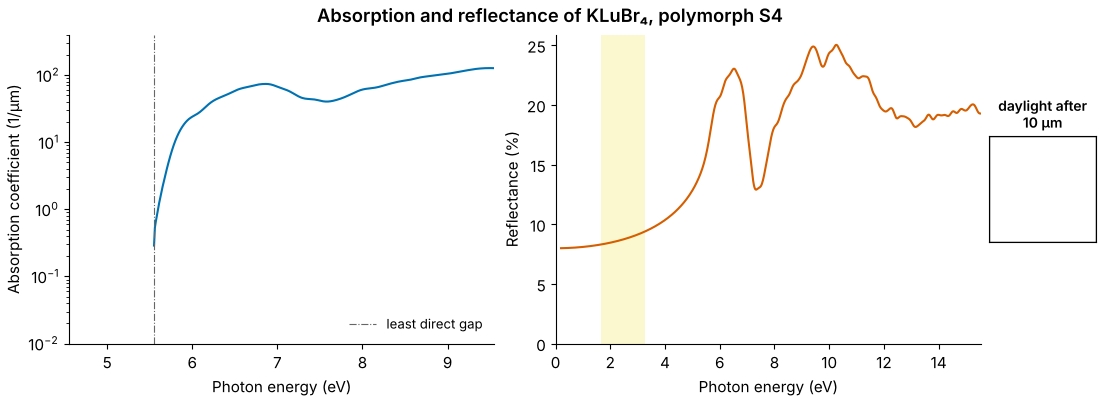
The absorption coefficient of the mean permittivity (left), and the reflectance face on as a mean over polarisations, smoothed by 0.05 eV (middle), moved up by 0.79 eV to HSE06's gap. Yellow marks the visible range. The square is the colour of daylight after 10 µm of the crystal, with no loss to reflection.

Daylight that has passed 10 µm of the crystal has the CIELAB coordinates L* 100, a* 0, b* 0, which is colourless. With no shift it has L* 100, a* 0, b* 0, which is colourless. Daylight and the eye are the CIE's standards, D65 and the observer of 1931.

These are the most prominent peaks of the mean ε₂ between bands below 16 eV, after smoothing by 0.1 eV. The shares are those of the transitions within 0.25 eV of each, by the shells on which they start and end.

| Energy (eV) | ε₂ | Largest shares |
| --- | --- | --- |
| 6.68 | 4.51 | Br p → Lu d 76% and Br p → Br p 8% |
| 9.26 | 4.86 | Br p → Lu d 34%, Br p → Br p 12% and Br p → K d 10% |

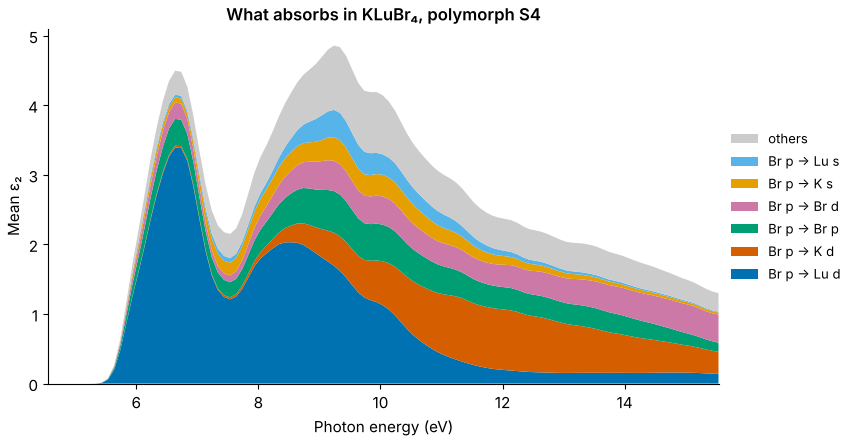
The mean ε₂, moved up by 0.79 eV to HSE06's gap, smoothed by 0.1 eV and split by the shells on which its transitions start and end. The shares are those at the coarser mesh's points, by the states' weights in the atoms' spheres.

#### Energy loss and films

A fast electron loses energy in proportion to −Im(1/ε), which peaks at a plasmon, where ε₁ passes through zero. A peak at which ε₁ stays far from zero comes from transitions between bands, and the main plasmon can lie above the range shown. Local fields, which are left out, move such peaks, and transitions above 30 eV count here only by their static part. The curve is highest near the end of its range, and isn't reliable there, since local fields can damp such a rise strongly and the calculated bands are running out.

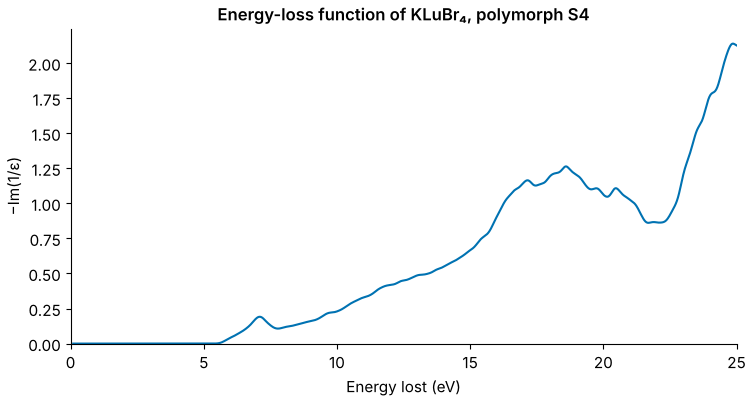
The loss function of the mean permittivity, as fast electrons would see it at small angles, moved up by 0.79 eV to HSE06's gap, smoothed by 0.1 eV.

| Peak (eV) | −Im(1/ε) | ε₁ there | ε₂ there |
| --- | --- | --- | --- |
| 18.60 | 1.26 | 0.26 | 0.68 |

A free-standing film of thickness d passes the share |(1 − r²) e^(iδ) / (1 − r² e^(2iδ))|² of the light, with r = (√ε − 1)/(√ε + 1) and δ = 2π √ε d/λ. The table gives it in %, for the mean permittivity.

| Wavelength (nm) | 50 nm | 200 nm | 1000 nm |
| --- | --- | --- | --- |
| 193 | 4.7 | 0.0 | 0.0 |
| 248 | 88.2 | 61.5 | 97.4 |
| 355 | 68.2 | 91.9 | 77.1 |
| 405 | 69.5 | 91.3 | 83.2 |
| 486 | 73.3 | 70.4 | 71.7 |
| 589 | 78.3 | 84.1 | 88.4 |
| 656 | 81.0 | 95.8 | 71.7 |
| 1064 | 91.0 | 78.2 | 75.0 |
| 1550 | 95.4 | 72.7 | 79.1 |
| 2500 | 98.2 | 81.1 | 73.4 |

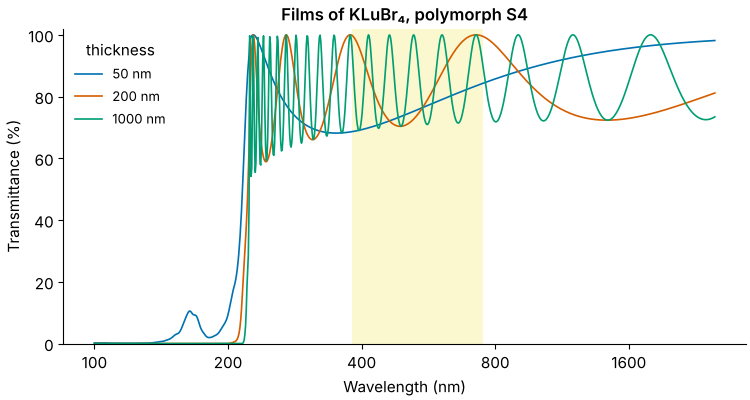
The transmittance of free-standing films of fine grains, with their interference fringes, moved up by 0.79 eV to HSE06's gap. Yellow marks the visible range.

#### Refractive index

Under the gap the principal indices are the roots of the tensor's eigenvalues, and the birefringence is the greatest less the least. The lattice's part, which lowers the index in the infrared, is left out.

| Wavelength (nm) | Least | Middle | Greatest | Mean | Birefringence |
| --- | --- | --- | --- | --- | --- |
| 248 | 2.096 | 2.117 | 2.134 | 2.116 | 0.039 |
| 355 | 1.891 | 1.900 | 1.912 | 1.901 | 0.021 |
| 405 | 1.861 | 1.869 | 1.880 | 1.870 | 0.019 |
| 486 | 1.834 | 1.841 | 1.852 | 1.842 | 0.018 |
| 589 | 1.816 | 1.822 | 1.833 | 1.824 | 0.017 |
| 656 | 1.809 | 1.815 | 1.825 | 1.816 | 0.016 |
| 1064 | 1.791 | 1.797 | 1.807 | 1.798 | 0.016 |
| 1550 | 1.786 | 1.791 | 1.801 | 1.793 | 0.015 |
| 2500 | 1.783 | 1.788 | 1.798 | 1.790 | 0.015 |
| 5000 | 1.782 | 1.787 | 1.797 | 1.788 | 0.015 |

The Abbe number is (n₅₈₉ − 1)/(n₄₈₆ − n₆₅₆) = 0.8235/0.02586 = 32. Infrared phonons and excitons, which are missing, would both lower it.

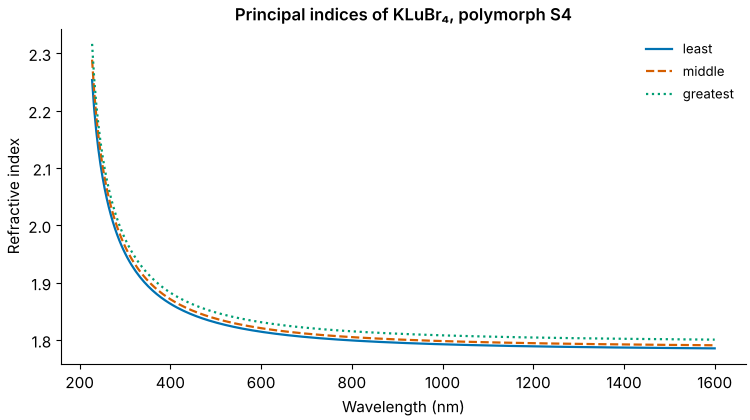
The three principal refractive indices where the crystal doesn't absorb by direct transitions, moved up by 0.79 eV to HSE06's gap. The lattice's part is left out.

Up to 4.16 eV the mean permittivity fits Sellmeier's form n² = 1.7511 + 1.4459 λ²/(λ² − 0.02819), with λ in µm, and misses by 4.2e-04 as a root mean square. From it come the group index, n − λ dn/dλ, and the dispersion of the group velocity, λ³/(2πc²) d²n/dλ². The lattice's part, which turns the dispersion negative in the infrared, is left out.

| Wavelength (nm) | Index | Group index | Dispersion (fs²/mm) |
| --- | --- | --- | --- |
| 355 | 1.901 | 2.183 | 711 |
| 405 | 1.870 | 2.064 | 518 |
| 486 | 1.842 | 1.963 | 362 |
| 589 | 1.823 | 1.900 | 264 |
| 656 | 1.816 | 1.876 | 225 |
| 1064 | 1.798 | 1.819 | 123 |
| 1550 | 1.793 | 1.803 | 81 |
| 2500 | 1.790 | 1.794 | 49 |

#### Excitons

The gap is indirect, so this is the exciton between the two band edges, and not the one that light makes directly. The band structure's run gave the edges' curvatures along x, y and z, as inverse masses in units of the free electron's: 1.071, 0.441, 0.294 for holes and 0.588, 0.126, 0.021 for electrons. Their means are 0.602 and 0.245, so the reduced mass is μ = 1/(0.602 + 0.245) = 1.181. With the electronic permittivity ε = 3.20, the hydrogen model binds an exciton by 13.606 eV × μ/ε² = 1572 meV, at a radius of 0.529 Å × ε/μ = 1.4 Å. That radius is under 8 Å, the least at which the model is trusted here, so the number only says that the exciton is tightly bound.

#### Error bars

Each value was found again from the coarser mesh's spectrum, and with the gap raised by its own error bar. Its error bar is the root of the sum of the two changes' squares. That covers the sampling of the Brillouin zone alone. The last column has each value with r²SCAN+rVV10's own gap, and so shows how much it hangs on the functional. Neither covers excitons, local fields or the lattice's motion.

|  | Finer mesh | Coarser mesh | Gap raised by its error bar | ± | With no shift |
| --- | --- | --- | --- | --- | --- |
| Mean electronic permittivity after the shift | 3.197 | 3.202 | 3.196 | 0.006 | 3.396 |
| Least principal permittivity | 3.172 | 3.183 | 3.172 | 0.010 | 3.368 |
| Greatest principal permittivity | 3.226 | 3.230 | 3.225 | 0.004 | 3.429 |
| Mean index at 589 nm | 1.8235 | 1.8254 | 1.8233 | 0.0018 | 1.8914 |
| Birefringence at 589 nm without local fields | 0.0167 | 0.0146 | 0.0167 | 0.0021 | 0.0194 |
| Abbe number | 31.8 | 31.6 | 31.9 | 0.2 | 24.5 |
| Energy at which absorption first reaches 1 per µm (eV) | 5.597 | 5.586 | 5.600 | 0.012 | 4.821 |
| Absorption 0.5 eV above the least direct gap (1/µm) | 26.11 | 29.90 | 26.12 | 3.80 | 22.58 |
| Absorption 1 eV above the least direct gap (1/µm) | 61.86 | 72.07 | 61.89 | 10.22 | 54.18 |
| Reflectance at 589 nm (%) | 8.51 | 8.53 | 8.50 | 0.03 | 9.50 |

The error bar of HSE06's gaps is the 0.0030 eV between its two meshes, and covers the mesh alone.

#### Limits

The least gap is 0.12 eV under the least direct one, and absorption between the two, which needs a phonon, is left out.

The shift rests on HSE06. Another hybrid can give another gap, which the error bars don't cover.

The exciton's radius is too small for the hydrogen model, so its binding is only a rough size.

Local fields differ between the axes, so they can change the birefringence by far more than its error bar here. A self-consistent response to a field includes them, and this spectrum doesn't.

Gaussians at a few k-points give the absorption just above the edge as separate bumps, and what they spill under the least direct gap is cut from ε₂ but kept in ε₁. So the onset and any thin film's efficiency are rough.



Further known sources of error: the limited number of empty bands.

## Carrier masses of KLuBr4 (S4)

The bands are VASP's, in r²SCAN, with a Hubbard U where the polymorph has one.

The values are those of state S4, which stands for the polymorph.

### The bands

The cell, in Å, is the one relaxed in r²SCAN+rVV10, with 48 atoms. Tensors below are in its Cartesian frame, directions in square brackets are the nearest short multiples of its vectors, within 8°, and k-points are fractions of its reciprocal vectors.

```
    6.7204     0.0000     0.0000
    3.1876    13.9031     0.0000
    0.2967     1.9465    17.1346
```

The density was found in r²SCAN without spin–orbit coupling, in VASP, with plane waves to 500 eV on a 4×2×2 mesh. rVV10, which serves the forces, is left out.

VASP printed these iterations, with the energy, its change and the residuals:

```
       N       E                     dE             d eps       ncg     rms          rms(c)
DAV:   1    -0.895674996307E+03   -0.89567E+03   -0.93269E+00  9375   0.149E+01    0.281E+00
DAV:   2    -0.895725448923E+03   -0.50453E-01   -0.14151E+00 12315   0.611E+00    0.183E+00
DAV:   3    -0.895720014204E+03    0.54347E-02   -0.20895E-01 12045   0.223E+00    0.839E-01
DAV:   4    -0.895731689033E+03   -0.11675E-01   -0.10083E-01 11145   0.152E+00    0.452E-01
DAV:   5    -0.895735310762E+03   -0.36217E-02   -0.16177E-02 11520   0.106E+00    0.212E-01
DAV:   6    -0.895736616142E+03   -0.13054E-02   -0.10496E-02  9885   0.335E-01    0.973E-02
DAV:   7    -0.895737394368E+03   -0.77823E-03   -0.30687E-03 10755   0.152E-01    0.387E-02
DAV:   8    -0.895737522843E+03   -0.12848E-03   -0.36373E-04  6720   0.137E-01    0.331E-02
DAV:   9    -0.895737574262E+03   -0.51419E-04   -0.12435E-04  5100   0.765E-02    0.176E-02
DAV:  10    -0.895737651512E+03   -0.77250E-04   -0.10320E-04  4935   0.601E-02    0.848E-03
DAV:  11    -0.895737680190E+03   -0.28677E-04   -0.13382E-04  5370   0.540E-02    0.125E-02
DAV:  12    -0.895737683010E+03   -0.28199E-05   -0.34244E-05  4680   0.269E-02
   1 F= -.89573768E+03 E0= -.89573768E+03  d E =-.310847E-13
```

Transport needs the bands' slopes within a few kT of each edge, which a uniform mesh smooths over where a valley is narrow. So the levels were found on a 6×4×4 mesh. No band bends sharply enough near an edge to need a finer spacing there. The mesh has 52 distinct k-points. 47 valence and 26 conduction bands come within 1.2 eV of the edges, and BoltzTraP2 fitted each by a Fourier series that reaches 127 Å in real space. The density, the levels and the fit took 4823 s on 60 CPUs (Intel Xeon).

These are the levels in eV that VASP returned at those k-points, beginning with the nearest to either edge. V1 is the highest valence level and C1 the lowest conduction level.

| k | V3 | V2 | V1 | C1 | C2 | C3 |
| --- | --- | --- | --- | --- | --- | --- |
| (0.5, 0, 0) | −0.9245 | −0.9076 | −0.9006 | 3.9040 | 3.9297 | 3.9507 |
| (0, 0, 0) | −0.8819 | −0.8192 | −0.7644 | 4.1972 | 4.2224 | 4.2827 |
| (0.5, 0, 0.25) | −0.9303 | −0.9080 | −0.8913 | 3.9046 | 3.9261 | 3.9525 |
| (0.5, 0, 0.5) | −0.9322 | −0.9129 | −0.8860 | 3.9053 | 3.9235 | 3.9536 |
| (0.5, 0.25, 0.25) | −0.9188 | −0.9071 | −0.8846 | 3.9091 | 3.9181 | 3.9614 |
| (0.5, 0.25, 0.5) | −0.9221 | −0.9145 | −0.8781 | 3.9091 | 3.9182 | 3.9642 |
| (0.5, 0.25, 0) | −0.9111 | −0.9052 | −0.8882 | 3.9093 | 3.9205 | 3.9590 |
| (0.5, 0.25, −0.25) | −0.9163 | −0.9081 | −0.8807 | 3.9094 | 3.9202 | 3.9614 |
| (0.5, 0.5, 0) | −0.9085 | −0.8885 | −0.8816 | 3.9125 | 3.9186 | 3.9494 |
| (0.5, 0.5, 0.25) | −0.9141 | −0.8942 | −0.8767 | 3.9125 | 3.9168 | 3.9530 |
| (0.5, 0.5, 0.5) | −0.9237 | −0.9006 | −0.8729 | 3.9129 | 3.9145 | 3.9575 |
| (0, 0, 0.25) | −0.8772 | −0.8107 | −0.7734 | 4.1968 | 4.2348 | 4.2742 |
| (0, 0.25, 0) | −0.8797 | −0.8248 | −0.7801 | 4.2024 | 4.2292 | 4.2798 |
| (0, 0.25, 0.25) | −0.8877 | −0.8253 | −0.7838 | 4.1970 | 4.2406 | 4.2768 |
| (0, 0.25, −0.25) | −0.8818 | −0.8193 | −0.7877 | 4.2086 | 4.2373 | 4.2637 |
| (0, 0.5, 0) | −0.9039 | −0.8403 | −0.7883 | 4.2128 | 4.2311 | 4.2699 |
| (0, 0, 0.5) | −0.8751 | −0.7962 | −0.7896 | 4.2018 | 4.2411 | 4.2738 |
| (0, 0.5, 0.25) | −0.9083 | −0.8380 | −0.7925 | 4.2119 | 4.2403 | 4.2630 |
| (0, 0.25, 0.5) | −0.8903 | −0.8166 | −0.7938 | 4.2058 | 4.2453 | 4.2644 |
| (0, 0.5, 0.5) | −0.9176 | −0.8289 | −0.8002 | 4.2145 | 4.2426 | 4.2625 |
| (0.167, 0.25, −0.25) | −0.9028 | −0.8404 | −0.8025 | 4.1085 | 4.1567 | 4.1759 |
| (0.167, 0.25, 0) | −0.9011 | −0.8379 | −0.8062 | 4.1118 | 4.1451 | 4.1764 |
| (0.167, 0.25, 0.5) | −0.8944 | −0.8329 | −0.8076 | 4.1078 | 4.1615 | 4.1744 |
| (0.167, 0.25, 0.25) | −0.8950 | −0.8296 | −0.8116 | 4.1107 | 4.1490 | 4.1757 |
| (0.167, 0.5, 0) | −0.9154 | −0.8518 | −0.8122 | 4.1200 | 4.1345 | 4.1903 |
| (0.167, 0, 0.5) | −0.9013 | −0.8320 | −0.8123 | 4.1070 | 4.1434 | 4.1908 |
| (0.333, 0.25, 0.5) | −0.9263 | −0.8603 | −0.8459 | 3.9521 | 3.9967 | 4.0124 |
| (0.167, 0, 0.25) | −0.9120 | −0.8307 | −0.8134 | 4.1110 | 4.1347 | 4.1857 |
| (0.333, 0.25, −0.25) | −0.9266 | −0.8719 | −0.8438 | 3.9531 | 3.9989 | 4.0103 |
| (0.167, 0.5, 0.25) | −0.9055 | −0.8517 | −0.8145 | 4.1169 | 4.1396 | 4.1871 |
| (0.333, 0.25, 0.25) | −0.9189 | −0.8575 | −0.8417 | 3.9543 | 3.9938 | 4.0116 |
| (0.333, 0, 0.5) | −0.9338 | −0.8893 | −0.8416 | 3.9548 | 3.9738 | 4.0382 |
| (0.333, 0.25, 0) | −0.9203 | −0.8680 | −0.8395 | 3.9553 | 3.9960 | 4.0092 |
| (0.333, 0, −0.25) | −0.9352 | −0.8980 | −0.8439 | 3.9557 | 3.9712 | 4.0430 |
| (0.333, 0, 0.25) | −0.9408 | −0.8710 | −0.8477 | 3.9566 | 3.9729 | 4.0366 |
| (0.333, −0.25, 0.25) | −0.9171 | −0.8879 | −0.8444 | 3.9576 | 3.9739 | 4.0460 |
| (0.167, −0.25, 0.25) | −0.9116 | −0.8447 | −0.8181 | 4.1166 | 4.1299 | 4.1930 |
| (0.333, 0, 0) | −0.9360 | −0.8795 | −0.8504 | 3.9578 | 3.9700 | 4.0419 |
| (0.333, −0.25, 0) | −0.9264 | −0.8741 | −0.8600 | 3.9593 | 3.9715 | 4.0403 |
| (0.333, −0.25, 0.5) | −0.9139 | −0.8999 | −0.8472 | 3.9594 | 3.9726 | 4.0420 |
| (0.167, 0.5, −0.25) | −0.9020 | −0.8539 | −0.8213 | 4.1160 | 4.1425 | 4.1957 |
| (0.333, 0.5, 0.25) | −0.9012 | −0.8724 | −0.8403 | 3.9614 | 3.9763 | 4.0352 |
| (0.333, 0.5, 0.5) | −0.9059 | −0.8750 | −0.8462 | 3.9615 | 3.9775 | 4.0350 |
| (0.333, −0.25, −0.25) | −0.9148 | −0.8989 | −0.8566 | 3.9618 | 3.9692 | 4.0409 |
| (0.167, 0, 0) | −0.9081 | −0.8414 | −0.8229 | 4.1109 | 4.1337 | 4.1820 |
| (0.167, 0, −0.25) | −0.9004 | −0.8369 | −0.8240 | 4.1067 | 4.1428 | 4.1843 |
| (0.167, −0.25, 0.5) | −0.8998 | −0.8530 | −0.8244 | 4.1120 | 4.1377 | 4.2006 |
| (0.167, 0.5, 0.5) | −0.8946 | −0.8517 | −0.8245 | 4.1142 | 4.1464 | 4.1922 |
| (0.333, 0.5, −0.25) | −0.9167 | −0.8644 | −0.8582 | 3.9648 | 3.9762 | 4.0348 |
| (0.333, 0.5, 0) | −0.9108 | −0.8688 | −0.8449 | 3.9649 | 3.9748 | 4.0325 |
| (0.167, −0.25, 0) | −0.9185 | −0.8492 | −0.8280 | 4.1183 | 4.1271 | 4.1927 |
| (0.167, −0.25, −0.25) | −0.9055 | −0.8682 | −0.8318 | 4.1126 | 4.1363 | 4.1981 |

BoltzTraP2 returned −0.7644 eV for the valence band's top and 3.9041 eV for the conduction band's bottom. Their difference is a gap of 4.668 eV, against 4.646 eV in the run that relaxed the cell, which had rVV10 and other settings. A semilocal gap is too narrow, and a hybrid functional widens it by mixing in exact exchange. In separate runs in our DFT code, the dielectric-dependent hybrid of r²SCAN made this state's gap 2.363 eV wider than r²SCAN did, so for transport the two sides were moved that much further apart. That matters only for carriers that heat excites across it, and leaves the masses as they are.

A series can swing between its points, so 40 further k-points beside the edges were calculated and kept out of the fit:

| k | V1 calculated | V1 fitted | C1 calculated | C1 fitted |
| --- | --- | --- | --- | --- |
| (0.005, −0.018, −0.011) | −0.7648 | −0.7647 | 4.1971 | 4.1971 |
| (−0.026, −0.013, 0.028) | −0.7668 | −0.7670 | 4.1949 | 4.1946 |
| (−0.016, 0.048, −0.071) | −0.7692 | −0.7679 | 4.1974 | 4.1969 |
| (−0.068, 0.088, 0.057) | −0.7947 | −0.7876 | 4.1818 | 4.1813 |
| (0.005, −0.018, 0.239) | −0.7738 | −0.7730 | 4.1974 | 4.1973 |
| (−0.026, −0.013, 0.278) | −0.7746 | −0.7778 | 4.1943 | 4.1946 |
| (−0.016, 0.048, 0.179) | −0.7704 | −0.7714 | 4.1936 | 4.1941 |
| (−0.068, 0.088, 0.307) | −0.7910 | −0.7945 | 4.1794 | 4.1796 |
| (0.005, 0.232, −0.011) | −0.7777 | −0.7783 | 4.2019 | 4.2017 |
| (−0.026, 0.237, 0.028) | −0.7874 | −0.7839 | 4.1989 | 4.1992 |
| (−0.016, 0.298, −0.071) | −0.7875 | −0.7863 | 4.2068 | 4.2068 |
| (−0.068, 0.338, 0.057) | −0.8043 | −0.7991 | 4.1914 | 4.1914 |
| (0.005, 0.232, 0.239) | −0.7813 | −0.7818 | 4.1963 | 4.1961 |
| (−0.026, 0.237, 0.278) | −0.7907 | −0.7889 | 4.1947 | 4.1951 |
| (−0.016, 0.298, 0.179) | −0.7893 | −0.7868 | 4.1986 | 4.1996 |
| (−0.068, 0.338, 0.307) | −0.8152 | −0.8046 | 4.1879 | 4.1882 |
| (0.005, 0.232, −0.261) | −0.7869 | −0.7867 | 4.2074 | 4.2076 |
| (−0.026, 0.237, −0.222) | −0.7898 | −0.7889 | 4.2063 | 4.2059 |
| (−0.016, 0.298, −0.321) | −0.7918 | −0.7939 | 4.2107 | 4.2102 |
| (−0.068, 0.338, −0.193) | −0.7955 | −0.7983 | 4.1966 | 4.1951 |
| (−0.495, −0.018, −0.011) | −0.8999 | −0.9003 | 3.9041 | 3.9041 |
| (0.474, −0.013, 0.028) | −0.8951 | −0.8983 | 3.9054 | 3.9052 |
| (0.484, 0.048, −0.071) | −0.8919 | −0.8969 | 3.9042 | 3.9049 |
| (0.432, 0.088, 0.057) | −0.8737 | −0.8821 | 3.9105 | 3.9126 |
| (−0.495, −0.018, 0.239) | −0.8903 | −0.8913 | 3.9045 | 3.9047 |
| (0.474, −0.013, 0.278) | −0.8869 | −0.8885 | 3.9064 | 3.9056 |
| (0.484, 0.048, 0.179) | −0.8943 | −0.8938 | 3.9048 | 3.9049 |
| (0.432, 0.088, 0.307) | −0.8683 | −0.8767 | 3.9109 | 3.9122 |
| (−0.495, −0.018, 0.489) | −0.8856 | −0.8858 | 3.9053 | 3.9054 |
| (0.474, −0.013, −0.472) | −0.8826 | −0.8841 | 3.9064 | 3.9064 |
| (0.484, 0.048, 0.429) | −0.8838 | −0.8852 | 3.9054 | 3.9057 |
| (0.432, 0.088, −0.443) | −0.8650 | −0.8722 | 3.9097 | 3.9123 |
| (−0.495, 0.232, −0.011) | −0.8905 | −0.8895 | 3.9091 | 3.9089 |
| (0.474, 0.237, 0.028) | −0.8803 | −0.8852 | 3.9077 | 3.9094 |
| (0.484, 0.298, −0.071) | −0.8794 | −0.8828 | 3.9100 | 3.9105 |
| (0.432, 0.338, 0.057) | −0.8633 | −0.8701 | 3.9154 | 3.9164 |
| (−0.495, 0.232, 0.239) | −0.8873 | −0.8861 | 3.9091 | 3.9088 |
| (0.474, 0.237, 0.278) | −0.8769 | −0.8811 | 3.9078 | 3.9090 |
| (0.484, 0.298, 0.179) | −0.8799 | −0.8823 | 3.9098 | 3.9101 |
| (0.432, 0.338, 0.307) | −0.8631 | −0.8676 | 3.9144 | 3.9156 |

Over all the bands, weighted by how near each level is to its edge, the root mean square miss is 3.0 meV. The series doesn't overshoot the calculated edges.

### Valleys and band edges

A valley is a minimum of a band's distance from the gap. Minima with a barrier of under 15 meV between them count as one valley, which is placed at a point of symmetry if it holds one, and its depth is that of its lowest point. These lie within 0.3 eV of their edge. Copies are those that symmetry makes, less any that are joined in that way, and more copies or bands hold more carriers at the same energy.

| Carriers | k | Depth (eV) | Copies | Bands |
| --- | --- | --- | --- | --- |
| holes | (0, 0, 0) | 0.000 | 1 | 1 |
| holes | (0, 0, 0.5) | 0.032 | 1 | 1 |
| holes | (0, 0, 0.5) | 0.111 | 1 | 1 |
| holes | (0, 0, 0) | 0.126 | 1 | 1 |
| holes | (0, 0, 0.5) | 0.138 | 1 | 1 |
| holes | (0, 0.5, 0.5) | 0.183 | 1 | 3 |
| holes | (0, 0.25, 0) | 0.241 | 1 | 1 |
| holes | (0, 0, 0) | 0.275 | 1 | 2 |
| holes | (0, 0.5, 0) | 0.285 | 1 | 1 |
| electrons | (0.5, 0, 0) | 0.000 | 1 | 1 |
| electrons | (0.5, 0.5, 0.5) | 0.010 | 1 | 1 |
| electrons | (0.5, 0.5, 0) | 0.045 | 1 | 1 |
| electrons | (0.5, 0, 0) | 0.061 | 1 | 1 |
| electrons | (0.5, 0.5, 0) | 0.105 | 1 | 1 |
| electrons | (0.5, 0.5, 0.5) | 0.117 | 1 | 1 |
| electrons | (0.5, 0.5, 0) | 0.137 | 1 | 1 |
| electrons | (0.5, 0.5, 0) | 0.157 | 1 | 1 |

The highest valence band is 0.14 eV wide among the calculated points, and the lowest conduction band 0.31 eV.

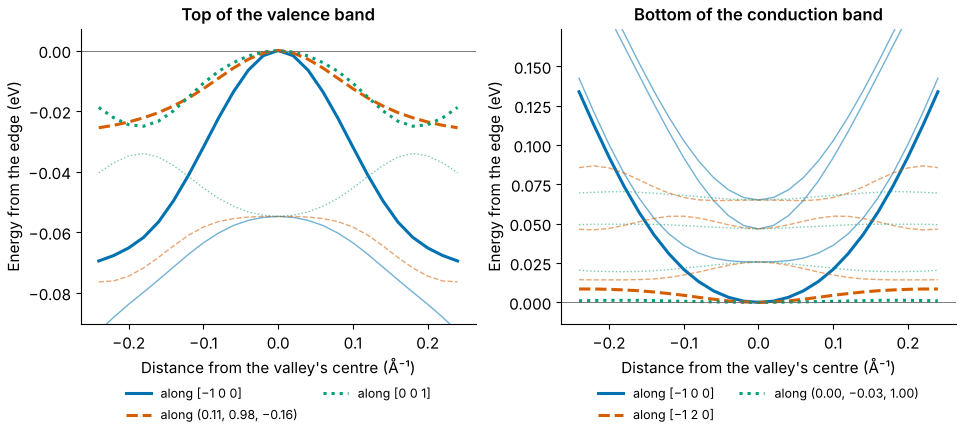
The interpolated bands of KLuBr4 (S4) near each edge, in r²SCAN, along the three principal axes of that side's conductivity. Thick lines are the band at the edge, and thin ones any of the next three that come into view. The two panels have their own scales.

The band at the holes' edge, in eV from that edge, through k = (0, 0, 0):

| Distance (Å⁻¹) | Along [−1 0 0] | Along (0.11, 0.98, −0.16) | Along [0 0 1] |
| --- | --- | --- | --- |
| −0.24 | −0.0695 | −0.0255 | −0.0188 |
| −0.22 | −0.0677 | −0.0247 | −0.0222 |
| −0.20 | −0.0652 | −0.0236 | −0.0245 |
| −0.18 | −0.0617 | −0.0222 | −0.0250 |
| −0.16 | −0.0566 | −0.0205 | −0.0233 |
| −0.14 | −0.0496 | −0.0183 | −0.0199 |
| −0.12 | −0.0412 | −0.0157 | −0.0154 |
| −0.10 | −0.0319 | −0.0126 | −0.0108 |
| −0.08 | −0.0224 | −0.0092 | −0.0069 |
| −0.06 | −0.0137 | −0.0058 | −0.0040 |
| −0.04 | −0.0065 | −0.0029 | −0.0018 |
| −0.02 | −0.0017 | −0.0008 | −0.0005 |
| 0.00 | 0.0000 | 0.0000 | 0.0000 |
| 0.02 | −0.0017 | −0.0008 | −0.0005 |
| 0.04 | −0.0065 | −0.0029 | −0.0018 |
| 0.06 | −0.0137 | −0.0058 | −0.0040 |
| 0.08 | −0.0224 | −0.0092 | −0.0069 |
| 0.10 | −0.0319 | −0.0126 | −0.0108 |
| 0.12 | −0.0412 | −0.0157 | −0.0154 |
| 0.14 | −0.0496 | −0.0183 | −0.0199 |
| 0.16 | −0.0566 | −0.0205 | −0.0233 |
| 0.18 | −0.0617 | −0.0222 | −0.0250 |
| 0.20 | −0.0652 | −0.0236 | −0.0245 |
| 0.22 | −0.0677 | −0.0247 | −0.0222 |
| 0.24 | −0.0695 | −0.0255 | −0.0188 |

Its rise is its mean move away from the gap at ±0.04 Å⁻¹, and a parabola has m/mₑ = 3.81 eV Å² × k² over that rise. These masses are the fitted series' at this one point, and the next section's average over all the warm carriers. A rise that is smaller than the fit's miss of 3.0 meV gives only a rough one.

| Along | Rise (meV) | Mass (mₑ) |
| --- | --- | --- |
| [−1 0 0] | 6.50 | 0.94 |
| (0.11, 0.98, −0.16) | 2.90 | 2.1 |
| [0 0 1] | 1.80 | 3.4 |

The band at the electrons' edge, in eV from that edge, through k = (0.5, 0, 0):

| Distance (Å⁻¹) | Along [−1 0 0] | Along [−1 2 0] | Along (0.00, −0.03, 1.00) |
| --- | --- | --- | --- |
| −0.24 | 0.1338 | 0.0084 | 0.0009 |
| −0.22 | 0.1125 | 0.0084 | 0.0011 |
| −0.20 | 0.0924 | 0.0082 | 0.0012 |
| −0.18 | 0.0739 | 0.0078 | 0.0012 |
| −0.16 | 0.0574 | 0.0073 | 0.0012 |
| −0.14 | 0.0430 | 0.0065 | 0.0010 |
| −0.12 | 0.0309 | 0.0055 | 0.0008 |
| −0.10 | 0.0209 | 0.0044 | 0.0006 |
| −0.08 | 0.0131 | 0.0031 | 0.0004 |
| −0.06 | 0.0072 | 0.0019 | 0.0002 |
| −0.04 | 0.0031 | 0.0008 | 0.0001 |
| −0.02 | 0.0007 | 0.0002 | 0.0000 |
| 0.00 | −0.0001 | −0.0001 | −0.0001 |
| 0.02 | 0.0007 | 0.0002 | 0.0000 |
| 0.04 | 0.0031 | 0.0008 | 0.0001 |
| 0.06 | 0.0072 | 0.0019 | 0.0002 |
| 0.08 | 0.0131 | 0.0031 | 0.0004 |
| 0.10 | 0.0209 | 0.0044 | 0.0006 |
| 0.12 | 0.0309 | 0.0055 | 0.0008 |
| 0.14 | 0.0430 | 0.0065 | 0.0010 |
| 0.16 | 0.0574 | 0.0073 | 0.0012 |
| 0.18 | 0.0739 | 0.0078 | 0.0012 |
| 0.20 | 0.0924 | 0.0082 | 0.0012 |
| 0.22 | 0.1125 | 0.0084 | 0.0011 |
| 0.24 | 0.1338 | 0.0084 | 0.0009 |

Its rises and masses are found in the same way. A rise that is smaller than the fit's miss gives only a rough mass.

| Along | Rise (meV) | Mass (mₑ) |
| --- | --- | --- |
| [−1 0 0] | 3.20 | 1.9 |
| [−1 2 0] | 0.90 | 6.8 |
| (0.00, −0.03, 1.00) | 0.20 | flat |

### Effective masses

The mass that counts for conduction averages over every valley and band that the carriers occupy. With one time τ between collisions, σ = ne²τ/m, so the calculated σ/τ and n give the tensor 1/m without any knowledge of τ.

For holes at 300 K, BoltzTraP2 returned these densities and conductivities, with σ/τ in 10¹⁶ S/(m s):

| Fermi level into the band (eV) | Holes per cm³ | xx | xy | xz | yy | yz | zz |
| --- | --- | --- | --- | --- | --- | --- | --- |
| −0.250 | 1.45×10¹⁶ | 0.0087 | −0.0007 | −0.0001 | 0.0023 | −0.0001 | 0.0014 |
| −0.230 | 3.14×10¹⁶ | 0.0188 | −0.0015 | −0.0001 | 0.0051 | −0.0003 | 0.0030 |
| −0.210 | 6.80×10¹⁶ | 0.0408 | −0.0033 | −0.0003 | 0.0110 | −0.0006 | 0.0066 |
| −0.190 | 1.47×10¹⁷ | 0.0884 | −0.0071 | −0.0006 | 0.0237 | −0.0014 | 0.0143 |
| −0.170 | 3.20×10¹⁷ | 0.1915 | −0.0154 | −0.0013 | 0.0514 | −0.0030 | 0.0311 |
| −0.150 | 6.92×10¹⁷ | 0.4149 | −0.0333 | −0.0028 | 0.1114 | −0.0064 | 0.0673 |
| −0.130 | 1.50×10¹⁸ | 0.8979 | −0.0720 | −0.0061 | 0.2411 | −0.0140 | 0.1456 |
| −0.110 | 3.24×10¹⁸ | 1.9393 | −0.1552 | −0.0131 | 0.5209 | −0.0303 | 0.3142 |
| −0.090 | 7.00×10¹⁸ | 4.1717 | −0.3323 | −0.0281 | 1.1205 | −0.0656 | 0.6749 |
| −0.070 | 1.51×10¹⁹ | 8.8967 | −0.7016 | −0.0592 | 2.3897 | −0.1420 | 1.4349 |
| −0.050 | 3.20×10¹⁹ | 18.6394 | −1.4396 | −0.1206 | 5.0083 | −0.3072 | 2.9882 |
| −0.030 | 6.69×10¹⁹ | 37.7249 | −2.7946 | −0.2302 | 10.1519 | −0.6607 | 5.9815 |

Between those rows, the 1.0×10¹⁷ holes per cm³ of a net doping of 10¹⁷ have this σ/τ, in the same unit:

```
    0.059954    -0.004818    -0.000409
   -0.004818     0.016101    -0.000930
   -0.000409    -0.000930     0.009721
```

Dividing by ne²/mₑ = 0.2818, also in that unit, gives 1/m in 1/mₑ:

```
    0.21276    -0.01710    -0.00145
   -0.01710     0.05714    -0.00330
   -0.00145    -0.00330     0.03450
```

Its principal masses are 4.7 along [1 0 0], 18 along (0.11, 0.98, −0.16) and 29 along [0 0 1]. The conductivity mass of grains side by side is their harmonic mean, 9.86 mₑ. The Fermi level lies 0.200 eV from the edge, inside the gap, where one parabolic band of free electrons would hold 1.09×10¹⁶ per cm³. The density-of-states mass is therefore (1.00×10¹⁷/1.09×10¹⁶)^(2/3) = 4.37 mₑ.

With four different tenths of the k-points left out of the fit, though never the two at the edges, the conductivity mass is 10.08, 9.724, 9.869 and 10.15. Its largest change, 0.29 mₑ, is taken as the error from the sampling.

For electrons at 300 K, BoltzTraP2 returned these densities and conductivities, with σ/τ in 10¹⁶ S/(m s):

| Fermi level into the band (eV) | Electrons per cm³ | xx | xy | xz | yy | yz | zz |
| --- | --- | --- | --- | --- | --- | --- | --- |
| −0.270 | 1.20×10¹⁶ | 0.0208 | 0.0002 | 0.0000 | 0.0007 | 0.0000 | 0.0001 |
| −0.250 | 2.61×10¹⁶ | 0.0453 | 0.0005 | 0.0000 | 0.0015 | 0.0000 | 0.0002 |
| −0.230 | 5.65×10¹⁶ | 0.0982 | 0.0012 | 0.0001 | 0.0032 | 0.0001 | 0.0003 |
| −0.210 | 1.22×10¹⁷ | 0.2130 | 0.0025 | 0.0002 | 0.0069 | 0.0002 | 0.0007 |
| −0.190 | 2.65×10¹⁷ | 0.4617 | 0.0055 | 0.0005 | 0.0149 | 0.0004 | 0.0016 |
| −0.170 | 5.75×10¹⁷ | 1.0006 | 0.0118 | 0.0010 | 0.0322 | 0.0008 | 0.0035 |
| −0.150 | 1.25×10¹⁸ | 2.1675 | 0.0256 | 0.0022 | 0.0698 | 0.0018 | 0.0075 |
| −0.130 | 2.70×10¹⁸ | 4.6911 | 0.0554 | 0.0048 | 0.1509 | 0.0039 | 0.0162 |
| −0.110 | 5.82×10¹⁸ | 10.1350 | 0.1192 | 0.0104 | 0.3258 | 0.0083 | 0.0350 |
| −0.090 | 1.25×10¹⁹ | 21.8132 | 0.2546 | 0.0224 | 0.6996 | 0.0180 | 0.0752 |
| −0.070 | 2.67×10¹⁹ | 46.5726 | 0.5347 | 0.0477 | 1.4874 | 0.0386 | 0.1605 |
| −0.050 | 5.59×10¹⁹ | 97.8204 | 1.0854 | 0.0997 | 3.0974 | 0.0821 | 0.3365 |

Between those rows, the 1.0×10¹⁷ electrons per cm³ of a net doping of 10¹⁷ have this σ/τ, in the same unit:

```
    0.173874     0.002059     0.000179
    0.002059     0.005600     0.000143
    0.000179     0.000143     0.000600
```

Dividing by ne²/mₑ = 0.2818, also in that unit, gives 1/m in 1/mₑ:

```
    0.61702     0.00731     0.00064
    0.00731     0.01987     0.00051
    0.00064     0.00051     0.00213
```

Its principal masses are 1.6 along [1 0 0], over 30 along [−1 2 0] and over 30 along (0.00, −0.03, 1.00). The conductivity mass of grains side by side is their harmonic mean, 4.69 mₑ. The Fermi level lies 0.215 eV from the edge, inside the gap, where one parabolic band of free electrons would hold 6.08×10¹⁵ per cm³. The density-of-states mass is therefore (1.00×10¹⁷/6.08×10¹⁵)^(2/3) = 6.47 mₑ.

With four different tenths of the k-points left out of the fit, though never the two at the edges, the conductivity mass is 4.688, 4.701, 4.696 and 4.693. Its largest change, 0.0068 mₑ, is taken as the error from the sampling. BoltzTraP2's four fits and sums, for both carriers, took 23 s on 4 CPUs (AMD EPYC).

Hotter carriers reach further from the edge, where a band is no longer a parabola and other valleys begin:

| Carriers | T (K) | Lightest | Middle | Heaviest | Conductivity mass | Density-of-states mass |
| --- | --- | --- | --- | --- | --- | --- |
| holes | 300 | 4.66 | 17.9 | 29.5 | 9.86 | 4.37 |
| holes | 600 | 10.4 | over 30 | over 30 | 20.7 | 5.16 |
| holes | 900 | 18.0 | over 30 | over 30 | over 30 | 5.50 |
| electrons | 300 | 1.62 | over 30 | over 30 | 4.69 | 6.47 |
| electrons | 600 | 1.60 | over 30 | over 30 | 4.66 | 5.42 |
| electrons | 900 | 1.77 | over 30 | over 30 | 5.19 | 4.97 |

### The undoped crystal

A band holds carriers as N = 2(m kT/2πħ²)^(3/2) levels at its edge would, with m the density-of-states mass above. Heat then excites nᵢ = √(N_c N_v) exp(−E_g/2kT) of each kind. The gap is 4.668 + 2.363 = 7.031 eV, with the correction from the dielectric-dependent hybrid of r²SCAN, and is kept at its value for atoms at rest. Hybrids differ in how much exact exchange they mix in, and so in the gap. In the calculation of this polymorph's optics, HSE06 widens it by 5.433 − 4.646 = 0.787 eV. That would multiply nᵢ at 300 K by exp((2.363 − 0.787) eV/2kT), which is about 1.7×10¹³, and shows how uncertain nᵢ is.

| T (K) | N_c (per cm³) | N_v (per cm³) | E_g/2kT | nᵢ (per cm³) | Fermi level above the valence top (eV) |
| --- | --- | --- | --- | --- | --- |
| 300 | 4.13×10²⁰ | 2.29×10²⁰ | 135.99 | 2.67×10⁻³⁹ | 3.508 |
| 600 | 8.95×10²⁰ | 8.31×10²⁰ | 68.00 | 2.54×10⁻⁹ | 3.514 |
| 900 | 1.44×10²¹ | 1.68×10²¹ | 45.33 | 32.0 | 3.522 |

### Limits

A mass's error bar is its largest change when a tenth of the k-points is left out of the fit. That covers the sampling alone, and not the functional or the model. Spin–orbit coupling is left out of S4, though heavy elements make up much of a band edge in the run that relaxed the cell, so that side's mass is uncertain. No Boltzmann mobility is given for holes. The holes' conductivity mass is over 3 electron masses, so they would go only about an atomic spacing between collisions, and band transport doesn't describe them. No Boltzmann mobility is given for electrons. The electrons' conductivity mass is over 3 electron masses, so they would go only about an atomic spacing between collisions, and band transport doesn't describe them. Whether the crystal can be doped is a question for its defects.

## Thermoelectric transport in KLuBr4 (S4)

The bands are VASP's, in r²SCAN, with a Hubbard U where the polymorph has one.

The values are those of state S4, which stands for the polymorph. The bands, and any rates of scattering, are those of the calculation of the carriers.

### From the bands alone

The Seebeck coefficient S is the mean entropy that a carrier takes with it, over its charge. It depends on how the time between collisions changes with energy, and not on its size, so with few carriers, all of one kind, the bands nearly settle it. Rigid bands are filled to each doping. Two simple models show how much it hangs on the scattering: one time for all carriers, and a rate in proportion to the density of states, as sound waves give. σ/τ is the conductivity for each second of that one time. A mean S is tr(σS)/tr σ, in which each direction counts by its conductivity, so off-diagonal terms can put it outside the three entries shown. The second model's rate can turn the sign of S, which is that model's doing and no prediction. Where heat excites about as many carriers as the doping gives, electrons and holes cancel in S, which then hangs on the gap and on the ratio of their times.

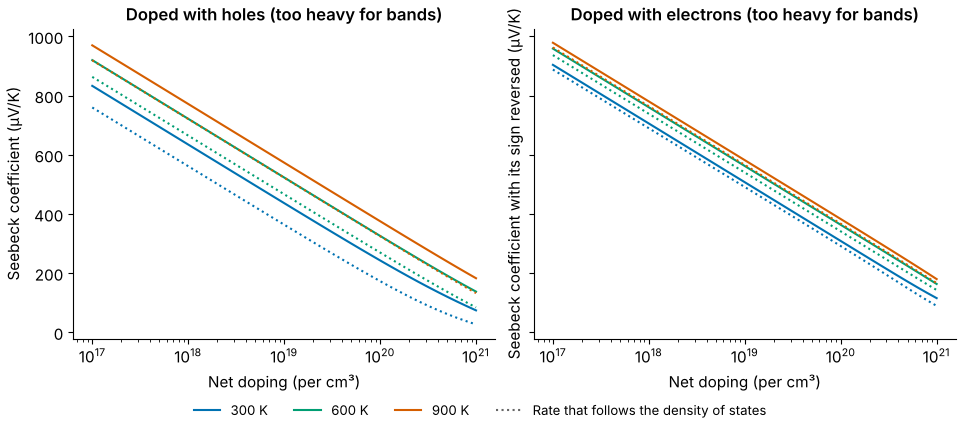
The Seebeck coefficient of KLuBr4 (S4) from its bands alone, for grains side by side. Solid lines give every carrier the same time between collisions, and dotted ones a rate of scattering in proportion to the density of states. Where the carriers are too heavy for bands, the values are only formal.

With holes, which are too heavy for band transport, so that these are formal values, BoltzTraP2's sums give the following, with S in μV/K:

| T (K) | Net doping per cm³ | Fermi level into the band (eV) | S xx | S yy | S zz | Mean S | Mean S in the second model | σ/τ (S/(m s)) |
| --- | --- | --- | --- | --- | --- | --- | --- | --- |
| 300 | 10¹⁷ | −0.200 | +833 | +844 | +826 | +833 | +760 | 2.86×10¹⁴ |
| 300 | 3×10¹⁷ | −0.172 | +738 | +750 | +732 | +738 | +665 | 8.58×10¹⁴ |
| 300 | 10¹⁸ | −0.140 | +634 | +646 | +628 | +635 | +562 | 2.86×10¹⁵ |
| 300 | 3×10¹⁸ | −0.112 | +540 | +552 | +534 | +540 | +467 | 8.55×10¹⁵ |
| 300 | 10¹⁹ | −0.081 | +436 | +448 | +431 | +437 | +364 | 2.83×10¹⁶ |
| 300 | 3×10¹⁹ | −0.052 | +342 | +355 | +338 | +343 | +271 | 8.33×10¹⁶ |
| 300 | 10²⁰ | −0.019 | +241 | +256 | +241 | +243 | +173 | 2.60×10¹⁷ |
| 300 | 3×10²⁰ | +0.015 | +153 | +172 | +164 | +157 | +93 | 6.67×10¹⁷ |
| 300 | 10²¹ | +0.063 | +64 | +94 | +102 | +74 | +27 | 1.52×10¹⁸ |
| 600 | 10¹⁷ | −0.467 | +907 | +938 | +960 | +920 | +863 | 1.36×10¹⁴ |
| 600 | 3×10¹⁷ | −0.410 | +812 | +843 | +866 | +825 | +769 | 4.08×10¹⁴ |
| 600 | 10¹⁸ | −0.348 | +708 | +739 | +762 | +722 | +665 | 1.36×10¹⁵ |
| 600 | 3×10¹⁸ | −0.291 | +614 | +645 | +667 | +627 | +570 | 4.08×10¹⁵ |
| 600 | 10¹⁹ | −0.228 | +510 | +541 | +564 | +523 | +467 | 1.36×10¹⁶ |
| 600 | 3×10¹⁹ | −0.171 | +416 | +447 | +470 | +429 | +372 | 4.04×10¹⁶ |
| 600 | 10²⁰ | −0.108 | +312 | +344 | +369 | +326 | +270 | 1.31×10¹⁷ |
| 600 | 3×10²⁰ | −0.048 | +219 | +252 | +280 | +234 | +178 | 3.68×10¹⁷ |
| 600 | 10²¹ | +0.026 | +118 | +157 | +195 | +138 | +84 | 9.94×10¹⁷ |
| 900 | 10¹⁷ | −0.755 | +951 | +985 | +1022 | +970 | +919 | 8.55×10¹³ |
| 900 | 3×10¹⁷ | −0.669 | +857 | +890 | +928 | +876 | +825 | 2.56×10¹⁴ |
| 900 | 10¹⁸ | −0.576 | +753 | +787 | +824 | +772 | +721 | 8.55×10¹⁴ |
| 900 | 3×10¹⁸ | −0.491 | +658 | +692 | +729 | +677 | +627 | 2.56×10¹⁵ |
| 900 | 10¹⁹ | −0.397 | +555 | +588 | +626 | +574 | +523 | 8.53×10¹⁵ |
| 900 | 3×10¹⁹ | −0.312 | +460 | +494 | +531 | +479 | +428 | 2.55×10¹⁶ |
| 900 | 10²⁰ | −0.218 | +356 | +390 | +428 | +376 | +325 | 8.37×10¹⁶ |
| 900 | 3×10²⁰ | −0.130 | +262 | +297 | +336 | +282 | +232 | 2.41×10¹⁷ |
| 900 | 10²¹ | −0.027 | +160 | +197 | +239 | +183 | +133 | 7.06×10¹⁷ |

With four different tenths of the k-points left out of the fit, the mean S at 300 K and 10¹⁹ holes per cm³ is +437.2, +436.3, +436.8 and +437.8.

With electrons, which are too heavy for band transport, so that these are formal values, BoltzTraP2's sums give the following, with S in μV/K:

| T (K) | Net doping per cm³ | Fermi level into the band (eV) | S xx | S yy | S zz | Mean S | Mean S in the second model | σ/τ (S/(m s)) |
| --- | --- | --- | --- | --- | --- | --- | --- | --- |
| 300 | 10¹⁷ | −0.215 | −905 | −878 | −913 | −904 | −888 | 6.00×10¹⁴ |
| 300 | 3×10¹⁷ | −0.187 | −811 | −784 | −819 | −810 | −794 | 1.80×10¹⁵ |
| 300 | 10¹⁸ | −0.156 | −707 | −680 | −715 | −706 | −690 | 6.00×10¹⁵ |
| 300 | 3×10¹⁸ | −0.127 | −612 | −585 | −621 | −611 | −595 | 1.80×10¹⁶ |
| 300 | 10¹⁹ | −0.096 | −509 | −482 | −517 | −507 | −491 | 6.01×10¹⁶ |
| 300 | 3×10¹⁹ | −0.067 | −414 | −388 | −423 | −413 | −396 | 1.81×10¹⁷ |
| 300 | 10²⁰ | −0.034 | −310 | −285 | −321 | −309 | −292 | 6.06×10¹⁷ |
| 300 | 3×10²⁰ | +0.001 | −215 | −193 | −232 | −214 | −195 | 1.85×10¹⁸ |
| 300 | 10²¹ | +0.058 | −116 | −85 | −146 | −116 | −90 | 6.48×10¹⁸ |
| 600 | 10¹⁷ | −0.470 | −960 | −921 | −986 | −959 | −937 | 6.04×10¹⁴ |
| 600 | 3×10¹⁷ | −0.414 | −865 | −826 | −891 | −864 | −842 | 1.81×10¹⁵ |
| 600 | 10¹⁸ | −0.351 | −762 | −722 | −788 | −761 | −739 | 6.04×10¹⁵ |
| 600 | 3×10¹⁸ | −0.295 | −667 | −628 | −693 | −666 | −644 | 1.81×10¹⁶ |
| 600 | 10¹⁹ | −0.232 | −563 | −524 | −589 | −562 | −540 | 6.04×10¹⁶ |
| 600 | 3×10¹⁹ | −0.175 | −468 | −429 | −495 | −468 | −445 | 1.81×10¹⁷ |
| 600 | 10²⁰ | −0.111 | −365 | −325 | −391 | −364 | −341 | 6.04×10¹⁷ |
| 600 | 3×10²⁰ | −0.048 | −269 | −229 | −296 | −268 | −246 | 1.81×10¹⁸ |
| 600 | 10²¹ | +0.033 | −164 | −119 | −191 | −164 | −143 | 5.95×10¹⁸ |
| 900 | 10¹⁷ | −0.743 | −979 | −943 | −1010 | −979 | −963 | 5.43×10¹⁴ |
| 900 | 3×10¹⁷ | −0.658 | −885 | −848 | −916 | −884 | −868 | 1.63×10¹⁵ |
| 900 | 10¹⁸ | −0.564 | −781 | −744 | −813 | −780 | −764 | 5.43×10¹⁵ |
| 900 | 3×10¹⁸ | −0.479 | −686 | −650 | −718 | −686 | −670 | 1.63×10¹⁶ |
| 900 | 10¹⁹ | −0.385 | −583 | −546 | −615 | −582 | −566 | 5.43×10¹⁶ |
| 900 | 3×10¹⁹ | −0.300 | −488 | −451 | −520 | −487 | −471 | 1.63×10¹⁷ |
| 900 | 10²⁰ | −0.205 | −384 | −347 | −416 | −383 | −367 | 5.41×10¹⁷ |
| 900 | 3×10²⁰ | −0.115 | −288 | −251 | −321 | −287 | −272 | 1.61×10¹⁸ |
| 900 | 10²¹ | −0.004 | −181 | −143 | −214 | −180 | −167 | 5.15×10¹⁸ |

With four different tenths of the k-points left out of the fit, the mean S at 300 K and 10¹⁹ electrons per cm³ is −507.3, −507.5, −507.1 and −507.2.

### Limits

The error bar on a Seebeck coefficient from the bands alone is its largest change when a tenth of the k-points is left out of the fit. That covers the sampling alone, and not the functional or the model. Spin–orbit coupling is left out of S4, though heavy elements make up much of a band edge in the run that relaxed the cell, so that side's mass is uncertain. No power factor is given for holes. The holes' conductivity mass is over 3 electron masses, so they would go only about an atomic spacing between collisions, and band transport doesn't describe them. No power factor is given for electrons. The electrons' conductivity mass is over 3 electron masses, so they would go only about an atomic spacing between collisions, and band transport doesn't describe them. The holes are so heavy that they may hop, and the Seebeck coefficient of a band then doesn't apply. The electrons are so heavy that they may hop, and the Seebeck coefficient of a band then doesn't apply. The bands are taken as rigid, and as they are at 0 K. Whether the crystal can be doped so far, or survives these temperatures, isn't decided here.
